# Simulated properties of CeTm3Ga2, polymorph S304

CeTm3Ga2 is treated as an alloy, with no charges. A structure search gave the polymorphs and their orderings their names. “The learned potential” is the interatomic potential of that search. Our DFT code, like VASP, is a plane-wave DFT code. These logs supplement a report on the compound, whose other calculations supply the inputs that aren't derived here.

S304, an ordered state, as partly relaxed in r²SCAN+rVV10 with no U, in fractional coordinates:
P1; a 9.098, b 11.742, c 11.751, α 106.9, β 90.3, γ 90.2
Ce 0.317 0.412 0.567
Ce 0.566 0.088 0.178
Ce 0.819 0.797 0.711
Ce 0.328 0.167 0.787
Ce 0.815 0.591 0.952
Ce 0.662 0.325 0.699
Ce 0.322 0.958 0.046
Ce 0.601 0.594 0.784
Tm 0.790 0.068 0.436
Tm 0.196 0.198 0.275
Tm 0.711 0.833 0.194
Tm 0.429 0.112 0.474
Tm 0.094 0.934 0.298
Tm 0.933 0.325 0.455
Tm 0.218 0.917 0.559
Tm 0.700 0.548 0.471
Tm 0.442 0.854 0.754
Tm 0.598 0.818 0.454
Tm 0.085 0.644 0.536
Tm 0.918 0.067 0.698
Tm 0.159 0.664 0.826
Tm 0.417 0.685 0.050
Tm 0.052 0.348 0.749
Tm 0.938 0.890 0.999
Tm 0.811 0.342 0.188
Tm 0.160 0.444 0.052
Tm 0.664 0.101 0.921
Tm 0.291 0.679 0.309
Tm 0.431 0.418 0.285
Tm 0.548 0.404 0.004
Tm 0.045 0.148 0.986
Tm 0.926 0.638 0.266
Ga 0.120 0.151 0.528
Ga 0.905 0.098 0.207
Ga 0.414 0.900 0.282
Ga 0.614 0.292 0.417
Ga 0.131 0.918 0.801
Ga 0.921 0.842 0.470
Ga 0.410 0.656 0.543
Ga 0.598 0.035 0.656
Ga 0.096 0.713 0.089
Ga 0.908 0.530 0.674
Ga 0.339 0.454 0.839
Ga 0.629 0.845 0.956
Ga 0.102 0.447 0.308
Ga 0.852 0.314 0.927
Ga 0.360 0.225 0.061
Ga 0.618 0.597 0.223
Ce has 11 to 13 neighbours at 2.78–4.13 Å (uncounted ones from 3.27); Tm has 9 to 15 neighbours at 2.84–4.13 Å (uncounted ones from 3.17); Ga has 7 to 10 neighbours at 2.84–3.65 Å (uncounted ones from 3.49).

A calculation below may use another cell or other axes, or relax the structure again.

## Magnetism of CeTm3Ga2, polymorph S304

These runs look for the magnetic ground state. They fix a Hubbard U, try several fillings of the open shells, and go on to compare spin orders where there are any to compare.

Starting structure, polymorph S304, from a relaxation in r²SCAN+rVV10 that didn't meet its tolerances
atoms  volume (Å³ an atom)
48     25.026

Our DFT code, linear response in r²SCAN+U, polymorph S304, in a first state, with U in = Ce 4.0 eV, Tm 4.0 eV, cell repeated 1×1×1
Crystal: 48 atoms, lattice volume = 1201.252 Å³
The response gave no U.

Mean energy of the shell's filled levels (eV), polymorph S304, and the U at which r²SCAN+U meets HSE06: U in + (HSE06 − at U in) / (at U in + 1 − at U in)
element  measured from    HSE06   at U in  at U in + 1  U (eV)
Ce       the Fermi level  -1.895  -2.354   -2.873       3.11
Tm       the Fermi level  -6.981  -6.101   -7.426       4.66

Our DFT code, linear response in r²SCAN+U, polymorph S304, in the lowest state of the search below, with U in = Ce 3.11 eV, Tm 4.66 eV, cell repeated 1×1×1
Crystal: 48 atoms, lattice volume = 1201.252 Å³
The response gave no U.

U by element, polymorph S304. The U used comes from the state before the last search, as the mean over that element's sites, and the last column is how far it moves when recalculated in that search's lowest state
element  U used (eV)  from              change (eV)
Ce       3.11         matched to HSE06  no usable value
Tm       4.66         matched to HSE06  no usable value

Occupation-matrix control in r²SCAN+U, polymorph S304, Ce with 1 electrons: 12 of 12 starts converged (its two orbital bases give 11 distinct high-spin fillings), and the lowest 10 are listed.

start                above lowest (eV an ion)  gap (eV)  moments (μB)
↑ x(x2-3y2), ↓ none  0.0000                    0.00      Ce |m| 0.98 to 1.23 Tm |m| 2.00 to 2.20
↑ x3, ↓ none         0.0012                    0.00      Ce |m| 0.99 to 1.23 Tm |m| 2.00 to 2.19
↑ x3 y3, ↓ none      0.0017                    0.00      Ce |m| 0.98 to 1.23 Tm |m| 2.00 to 2.19
↑ y3, ↓ none         0.0020                    0.00      Ce |m| 0.98 to 1.24 Tm |m| 2.01 to 2.20
↑ xz2, ↓ none        0.0025                    0.00      Ce |m| 0.98 to 1.23 Tm |m| 2.01 to 2.19
↑ y(3x2-y2), ↓ none  0.0026                    0.00      Ce |m| 0.98 to 1.23 Tm |m| 2.00 to 2.20
↑ xyz, ↓ none        0.0030                    0.00      Ce |m| 0.99 to 1.24 Tm |m| 2.01 to 2.19
↑ none, ↓ none       0.0035                    0.00      Ce |m| 0.98 to 1.23 Tm |m| 2.01 to 2.19
↑ z3, ↓ none         0.0036                    0.00      Ce |m| 0.98 to 1.23 Tm |m| 2.01 to 2.19
↑ yz2, ↓ none        0.0044                    0.00      Ce |m| 1.00 to 1.24 Tm |m| 2.01 to 2.19

Occupation-matrix control in r²SCAN+U, polymorph S304, Tm with 12 electrons: 12 of 12 starts converged (its two orbital bases give 37 distinct high-spin fillings), and the lowest 10 are listed.

start                                                                              above lowest (eV an ion)  gap (eV)  moments (μB)
↑ x3 y3 z3 x(y2-z2) y(z2-x2) z(x2-y2) xyz, ↓ x3 x(y2-z2) y(z2-x2) z(x2-y2) xyz     0.0000                    0.00      Ce |m| 1.00 to 1.24 Tm |m| 2.03 to 2.18
↑ x3 y3 z3 x(y2-z2) y(z2-x2) z(x2-y2) xyz, ↓ x3 z3 x(y2-z2) y(z2-x2) xyz           0.0002                    0.00      Ce |m| 1.00 to 1.24 Tm |m| 2.03 to 2.18
↑ x3 y3 z3 x(y2-z2) y(z2-x2) z(x2-y2) xyz, ↓ z3 x(y2-z2) y(z2-x2) z(x2-y2) xyz     0.0003                    0.00      Ce |m| 0.99 to 1.23 Tm |m| 2.01 to 2.19
↑ x3 y3 z3 x(y2-z2) y(z2-x2) z(x2-y2) xyz, ↓ x3 y3 z3 z(x2-y2) xyz                 0.0003                    0.00      Ce |m| 0.99 to 1.24 Tm |m| 2.01 to 2.20
↑ x3 y3 z3 x(y2-z2) y(z2-x2) z(x2-y2) xyz, ↓ y3 z3 x(y2-z2) z(x2-y2) xyz           0.0005                    0.00      Ce |m| 0.99 to 1.24 Tm |m| 2.00 to 2.18
↑ x3 y3 z3 x(y2-z2) y(z2-x2) z(x2-y2) xyz, ↓ y3 z3 x(y2-z2) y(z2-x2) z(x2-y2) xyz  0.0006                    0.00      Ce |m| 0.99 to 1.23 Tm |m| 2.00 to 2.20
↑ x3 y3 z3 x(y2-z2) y(z2-x2) z(x2-y2) xyz, ↓ y3 z3 x(y2-z2) y(z2-x2) z(x2-y2)      0.0012                    0.00      Ce |m| 1.00 to 1.24 Tm |m| 1.92 to 2.19
↑ x3 y3 z3 x(y2-z2) y(z2-x2) z(x2-y2) xyz, ↓ y3 x(y2-z2) y(z2-x2) z(x2-y2) xyz     0.0080                    0.00      Ce |m| 1.00 to 1.23 Tm |m| 1.11 to 2.19
↑ x3 y3 z3 x(y2-z2) y(z2-x2) z(x2-y2) xyz, ↓ z3 x(y2-z2) y(z2-x2) z(x2-y2)         0.0108                    0.00      Ce |m| 1.00 to 1.23 Tm |m| 1.08 to 2.19
↑ x3 y3 z3 x(y2-z2) y(z2-x2) z(x2-y2) xyz, ↓ x3 y3 x(y2-z2) y(z2-x2) z(x2-y2)      0.0143                    0.00      Ce |m| 1.00 to 1.24 Tm |m| 1.09 to 2.19

U-ramping in r²SCAN+U, polymorph S304
share of U  E (eV)         gap (eV)
0           -423531.92675  0.0
0.1         -423529.66006  0.0
0.2         -423527.55162  0.0
0.4         -423523.89281  0.0
0.6         -423520.52242  0.0
0.8         -423517.66595  0.0
1           not converged

The routes to the ground state at that U, polymorph S304. Each is named for its start, which the run is free to leave. The fillings tried have the nominal charge's count of electrons, or one within an electron of it. Where none of them beat the state that the search began with, an element's lowest filling is that state's
route                          E (eV)         gap (eV)  moments (μB)
lowest of all                  -423516.16988  0.0       Ce +1.18,+1.04,+1.19,+1.23,+1.03,+1.16,+1.03,+0.98 Tm |m| 2.00 to 2.20
each element's lowest filling  -423516.16801  0.0       Ce +1.17,+1.03,+1.19,+1.24,+1.03,+1.16,+1.03,+0.99 Tm |m| 2.02 to 2.18
Our code's search              not converged            none
U-ramping                      not converged            none

The state that goes on, after relaxation of the cell and atoms in r²SCAN+U+D4, polymorph S304
state      atoms  volume (Å³ an atom)  space group  E (eV)         gap (eV)  moments (μB)
filling 1  48     25.648               P1           -423521.52031  0.0       Ce +1.23,+1.17,+1.25,+1.28,+1.31,+1.29,+1.19,+1.29 Tm |m| 2.03 to 2.26

The primitive cell to which the supercells and wavevectors below refer, and its spins, polymorph S304
a =  -9.2080   0.0655  -0.0587  (Å; length 9.208)
b =  -0.0897  -3.4693 -11.2880  (Å; length 11.809)
c =   0.0644 -11.8150   0.0993  (Å; length 11.816)
element  fractional position   moment (μB)
Ce       0.6943 0.5934 0.5574  +1.23
Ce       0.4180 0.8861 0.2036  +1.17
Ce       0.1754 0.1920 0.7172  +1.25
Ce       0.6709 0.8363 0.7888  +1.28
Ce       0.1726 0.4147 0.9624  +1.31
Ce       0.3326 0.6905 0.7015  +1.28
Ce       0.6868 0.0545 0.0385  +1.19
Ce       0.4268 0.4026 0.7466  +1.29
Tm       0.2063 0.9326 0.4404  +2.10
Tm       0.8031 0.8026 0.2780  +2.11
Tm       0.2934 0.1639 0.1955  +2.03
Tm       0.5697 0.8909 0.4813  +2.16
Tm       0.9084 0.0671 0.2983  +2.08
Tm       0.0722 0.6714 0.4587  +2.10
Tm       0.7907 0.0932 0.5533  +2.07
Tm       0.2993 0.4462 0.4600  +2.04
Tm       0.5586 0.1399 0.7480  +2.22
Tm       0.4103 0.1810 0.4538  +2.08
Tm       0.9229 0.3647 0.5272  +2.10
Tm       0.0712 0.9262 0.7009  +2.14
Tm       0.8359 0.3377 0.8204  +2.22
Tm       0.5734 0.3257 0.0432  +2.11
Tm       0.9455 0.6459 0.7535  +2.19
Tm       0.0608 0.1100 0.0045  +2.18
Tm       0.1822 0.6496 0.1890  +2.19
Tm       0.8365 0.5551 0.0510  +2.19
Tm       0.3328 0.9075 0.9219  +2.26
Tm       0.7078 0.3195 0.3030  +2.10
Tm       0.5703 0.5789 0.2860  +2.13
Tm       0.4553 0.6077 0.0051  +2.19
Tm       0.9502 0.8496 0.9926  +2.13
Tm       0.0693 0.3576 0.2641  +2.14

Collinear spin orders in r²SCAN+U, polymorph S304, with the occupation matrices held (which in tests changed such energies by up to about a third): the lowest 14 of 37, each against parallel spins in its own supercell (rows of the matrix on the primitive cell)
supercell    spins                             above parallel (meV a primitive cell)  gap (eV)
100/010/001  dddddddddduddddddddddddddddddddd  8.516                                  0.00
100/010/001  dddddddddddddddddddddddddddudddd  9.002                                  0.00
100/010/001  dddddddddddddduddddddddddddddddd  9.713                                  0.00
100/010/001  dddddddddddduddddddddddddddddddd  18.637                                 0.00
100/010/001  dddddddduddddddddddddddddddudddd  28.940                                 0.00
100/010/001  duddddddduudddududuuddududdudddu  393.403                                0.00
100/010/001  uuuuduuuduudddudduuddduuududuuuu  475.411                                0.00
100/010/001  uuuuuuuduuuuddduudduddududuuduud  487.549                                0.00
100/010/001  dddduddduuddduuuududdudduuuduudd  555.269                                0.00
100/010/001  uuuuuuudddduuudduuuuuudduddduddd  578.259                                0.00
100/010/001  uuuuuuddduududduduudduudduuuuudu  586.319                                0.00
100/010/001  ddududduddudduduududuududuuuuddu  591.274                                0.00
100/010/001  duddddduduuuududuuddduddududuudu  605.071                                0.00
100/010/001  uddduuuuduudduudddduuuuuuuddduud  615.655                                0.00

The order that is called the lowest from here on, polymorph S304
uuuuuuuuuuuuuuuuuuuuuuuuuuuuuuuu in 100/010/001

Heisenberg fit, E = −Σ J s·s′ over pairs of unit spins within 7.0 Å, polymorph S304: 37 orders, rms energy 615.122 meV, rms miss of an order that is left out 79.904 meV
pair   distance (Å)  pairs a cell  J (meV)         error (meV)
Ce–Ce  3.39–3.52     4             9.306           4.080
Ce–Ce  3.68–3.85     2             not determined
Ce–Ce  4.06–4.10     2             not determined
Ce–Ce  4.44–4.50     3             not determined
Ce–Ce  5.10–5.21     2             not determined
Ce–Ce  5.63–5.76     3             not determined
Ce–Ce  5.86–6.05     4             not determined
Ce–Ce  6.10–6.22     5             not determined
Ce–Ce  6.31–6.49     5             not determined
Ce–Ce  6.61–6.74     4             not determined
Ce–Ce  6.90–6.99     4             not determined
Ce–Tm  3.31–3.51     13            5.493           2.329
Ce–Tm  3.52–3.72     25            2.685           1.520
Ce–Tm  3.72–3.92     16            9.599           1.784
Ce–Tm  3.92–4.11     3             5.058           3.996
Ce–Tm  4.14–4.33     2             not determined
Ce–Tm  4.34–4.43     5             not determined
Ce–Tm  4.56–4.66     3             not determined
Ce–Tm  4.90–5.09     7             not determined
Ce–Tm  5.17–5.36     11            not determined
Ce–Tm  5.37–5.55     8             not determined
Ce–Tm  5.59–5.79     18            not determined
Ce–Tm  5.79–5.99     30            not determined
Ce–Tm  6.00–6.19     23            not determined
Ce–Tm  6.20–6.40     18            not determined
Ce–Tm  6.42–6.61     15            not determined
Ce–Tm  6.64–6.84     15            not determined
Ce–Tm  6.84–6.99     16            not determined
Tm–Tm  3.25–3.45     30            -0.511          1.253
Tm–Tm  3.45–3.64     26            2.201           1.569
Tm–Tm  3.65–3.84     13            4.344           2.430
Tm–Tm  3.88–4.06     4             3.450           3.923
Tm–Tm  4.19–4.24     3             not determined
Tm–Tm  4.51–4.71     12            0.605           2.148
Tm–Tm  4.71–4.89     15            1.246           1.806
Tm–Tm  4.92–5.11     11            not determined
Tm–Tm  5.13–5.33     19            not determined
Tm–Tm  5.33–5.53     25            not determined
Tm–Tm  5.56–5.76     18            not determined
Tm–Tm  5.78–5.96     28            not determined
Tm–Tm  5.98–6.17     28            not determined
Tm–Tm  6.18–6.38     25            not determined
Tm–Tm  6.42–6.62     16            not determined
Tm–Tm  6.64–6.84     26            not determined
Tm–Tm  6.84–6.99     23            not determined

Classical Monte Carlo on the fitted couplings, without anisotropy, polymorph S304. Those that aren't determined keep the damped fit's own values. The order parameter m is the root of the spins' share in their strongest wavevector, and the other columns are the largest cell's. χ is from the net moment's mean square with nothing subtracted, so in a cell with a net moment it grows with the cell
T (K)  m, 256 spins  m, 2048 spins  m, 3072 spins  C (k_B a spin)  χ (μB/T a spin)  net moment / saturation  wavevector
40.3   0.877         0.854          0.853          1.04            44.4             0.842                    0 0 0
50     0.843         0.815          0.814          1.13            32.2             0.799                    0 0 0
66.1   0.787         0.748          0.744          1.36            19.9             0.723                    0 0 0
81.8   0.727         0.671          0.670          1.00            12.7             0.641                    0 0 0
108    0.616         0.523          0.520          1.46            5.35             0.480                    0 0 0
144    0.441         0.225          0.188          0.89            0.223            0.106                    0 0 0.25
178    0.403         0.201          0.165          0.35            0.028            0.041                    0 0.25 0
236    0.392         0.196          0.162          0.15            0.0106           0.029                    0 0.25 0.5
300    0.392         0.196          0.161          0.08            0.0057           0.024                    0.333 0.25 0.5

Peaks in that Monte Carlo, polymorph S304
spins  peak of m's variance (K)  maximum of smoothed C (K)  its height (k_B a spin)
256    131.36                    108                        1.35
2048   130.46                    125                        1.52
3072   131.86                    108                        1.38
peak of m's variance for 8 sets of couplings drawn from the fit's errors, each cooled through half as many temperatures, 256 spins (K): 124.43, 127.14, 128.52, 117.16, 122.9, 135.1, 126.38, 130.2
their standard deviation (K): 5.3
m at the lowest temperature (2 K), from the smallest cell to the largest: 0.994, 0.993, 0.993
the largest cell's strongest wavevector at the 49 temperatures below the peak: 0 0 0 at 49
its highest m there: 0.993

The lowest order after its own relaxation in r²SCAN+U+D4, polymorph S304
state         atoms  volume (Å³ an atom)  space group  E (eV)         gap (eV)  moments (μB)
lowest order  48     25.648               P1           -423521.52033  0.0       Ce +1.23,+1.17,+1.25,+1.28,+1.31,+1.28,+1.19,+1.29 Tm |m| 2.03 to 2.26

On the structure relaxed in r2SCAN+D4 with a U on the f shells, polymorph S304 (48 atoms, P1, 25.648 Å³ an atom). The gaps are between the points of a coarse k-mesh, and so are upper limits
method and order                                  E (eV)         gap (eV)  net moment (μB)  moments (μB)
r2SCAN+D4 with a U on the f shells, lowest order  -423521.52681  0.0       69.35            Ce +1.23,+1.17,+1.25,+1.28,+1.31,+1.29,+1.18,+1.29 Tm |m| 2.03 to 2.26
HSE06+D4, lowest order                            not converged                             none

The lowest order's own cell after that relaxation, and its moments over 0.3 μB, polymorph S304
a =  -9.2080   0.0655  -0.0587  (Å; length 9.208)
b =  -0.0897  -3.4693 -11.2880  (Å; length 11.809)
c =   0.0644 -11.8150   0.0993  (Å; length 11.816)
element  fractional position   moment (μB)
Ce       0.6943 0.5934 0.5574  +1.23
Ce       0.4180 0.8861 0.2036  +1.17
Ce       0.1754 0.1920 0.7172  +1.25
Ce       0.6709 0.8363 0.7888  +1.28
Ce       0.1726 0.4147 0.9624  +1.31
Ce       0.3326 0.6905 0.7015  +1.28
Ce       0.6868 0.0545 0.0385  +1.19
Ce       0.4268 0.4026 0.7466  +1.29
Tm       0.2063 0.9326 0.4404  +2.10
Tm       0.8031 0.8026 0.2780  +2.11
Tm       0.2934 0.1639 0.1955  +2.03
Tm       0.5697 0.8909 0.4813  +2.16
Tm       0.9084 0.0671 0.2983  +2.08
Tm       0.0722 0.6714 0.4587  +2.10
Tm       0.7907 0.0932 0.5533  +2.07
Tm       0.2993 0.4462 0.4600  +2.04
Tm       0.5586 0.1399 0.7480  +2.22
Tm       0.4103 0.1810 0.4538  +2.08
Tm       0.9229 0.3647 0.5272  +2.10
Tm       0.0712 0.9262 0.7009  +2.14
Tm       0.8359 0.3377 0.8204  +2.22
Tm       0.5734 0.3257 0.0432  +2.11
Tm       0.9455 0.6459 0.7535  +2.19
Tm       0.0608 0.1100 0.0045  +2.18
Tm       0.1822 0.6496 0.1890  +2.19
Tm       0.8365 0.5551 0.0510  +2.19
Tm       0.3328 0.9075 0.9219  +2.26
Tm       0.7078 0.3195 0.3030  +2.10
Tm       0.5703 0.5789 0.2860  +2.13
Tm       0.4553 0.6077 0.0051  +2.19
Tm       0.9502 0.8496 0.9926  +2.13
Tm       0.0693 0.3576 0.2641  +2.14

### Limits

An order is the lowest only among the collinear ones that were tried, and on the one state of the open shells that they started from. Any temperature is for classical spins with fitted couplings. For an open f shell that isn't half filled, those leave out the shell's large anisotropy, and the temperature is no prediction.

## Thermal expansion and heat capacity of polymorph S304

The phonons here are calculated in the learned interatomic potential that was used for the structure search.

A harmonic crystal doesn't expand. A real one does because its frequencies change with strain, so that straining it can lower the phonons' free energy at the cost of some elastic energy. Two routes are taken. The first expands to first order about the static structure, which gives every direction. The second finds the least of the free energy over several volumes, which also gives the bulk modulus against temperature, but it keeps the static shape of the cell at each volume. Neither includes the change of frequency that the phonons' own amplitudes bring.

### Polymorph S304

The structure (P1, 48 atoms) was taken from DFT and relaxed again in the learned potential, since phonons need a structure at rest in the forces that are used. Its volume went from 25.026 to 25.172 Å³ per atom, a change of 0.6%, and the furthest that an atom moved within the cell was 0.344 Å. The conventional cell is then a = 9.193, b = 11.763 and c = 11.773 Å, with α = 108.4°, β = 89.7° and γ = 89.6°.

The force constants come from moving each of the 48 atoms of the primitive cell by ±0.02 Å along three axes, in a supercell of 1584 atoms whose shortest repeat is 36.4 Å. On a mesh of 8×6×6 wave vectors, which avoids Γ, the frequencies reach 5.15 THz and average 2.99 THz. The lowest is 0.17 THz, so none is imaginary.

The mesh's modes are spread as follows, per atom of the crystal. Each mode is divided among the elements by their shares of its kinetic energy.

| Frequency (THz) | All | Ga | Ce | Tm |
| --- | --- | --- | --- | --- |
| 0.17 to 0.34 | 0.0022 | 0.0004 | 0.0004 | 0.0014 |
| 0.34 to 0.51 | 0.0087 | 0.0015 | 0.0014 | 0.0058 |
| 0.51 to 0.69 | 0.0226 | 0.0037 | 0.0037 | 0.0152 |
| 0.69 to 0.86 | 0.0281 | 0.0043 | 0.0062 | 0.0175 |
| 0.86 to 1.03 | 0.0493 | 0.0071 | 0.0125 | 0.0297 |
| 1.03 to 1.20 | 0.0674 | 0.0094 | 0.0132 | 0.0449 |
| 1.20 to 1.37 | 0.0836 | 0.0112 | 0.0157 | 0.0567 |
| 1.37 to 1.54 | 0.1078 | 0.0134 | 0.0189 | 0.0755 |
| 1.54 to 1.72 | 0.1337 | 0.0154 | 0.0230 | 0.0952 |
| 1.72 to 1.89 | 0.1230 | 0.0141 | 0.0215 | 0.0873 |
| 1.89 to 2.06 | 0.1471 | 0.0158 | 0.0290 | 0.1023 |
| 2.06 to 2.23 | 0.1536 | 0.0172 | 0.0338 | 0.1026 |
| 2.23 to 2.40 | 0.1651 | 0.0186 | 0.0414 | 0.1051 |
| 2.40 to 2.57 | 0.1617 | 0.0186 | 0.0433 | 0.0998 |
| 2.57 to 2.75 | 0.1616 | 0.0181 | 0.0443 | 0.0992 |
| 2.75 to 2.92 | 0.1590 | 0.0179 | 0.0422 | 0.0989 |
| 2.92 to 3.09 | 0.1386 | 0.0160 | 0.0326 | 0.0900 |
| 3.09 to 3.26 | 0.1233 | 0.0147 | 0.0234 | 0.0851 |
| 3.26 to 3.43 | 0.1034 | 0.0143 | 0.0195 | 0.0696 |
| 3.43 to 3.60 | 0.0952 | 0.0290 | 0.0159 | 0.0503 |
| 3.60 to 3.78 | 0.0184 | 0.0104 | 0.0031 | 0.0049 |
| 3.78 to 3.95 | 0.0674 | 0.0474 | 0.0080 | 0.0120 |
| 3.95 to 4.12 | 0.1088 | 0.0795 | 0.0111 | 0.0181 |
| 4.12 to 4.29 | 0.0991 | 0.0753 | 0.0051 | 0.0187 |
| 4.29 to 4.46 | 0.1480 | 0.1190 | 0.0057 | 0.0233 |
| 4.46 to 4.63 | 0.1655 | 0.1286 | 0.0063 | 0.0306 |
| 4.63 to 4.81 | 0.1736 | 0.1356 | 0.0078 | 0.0302 |
| 4.81 to 4.98 | 0.1008 | 0.0779 | 0.0066 | 0.0163 |
| 4.98 to 5.15 | 0.0833 | 0.0657 | 0.0044 | 0.0133 |

#### Heat capacity and entropy

With x = hν/kT, a mode adds k·x²eˣ/(eˣ − 1)² to the heat capacity, k[x/(eˣ − 1) − ln(1 − e⁻ˣ)] to the entropy, and hν/2 + kT ln(1 − e⁻ˣ) to the free energy. These are averaged over the mesh, and given per atom. The mean square frequency is 10.39 THz², which corresponds to a Debye temperature of (h/k)·√(5⟨ν²⟩/3) = 200 K.

| T (K) | Free energy (meV) | Energy (meV) | Entropy (k) | Cv (k) | Cv (J/(g K)) |
| --- | --- | --- | --- | --- | --- |
| 0 | 18.54 | 18.54 | 0.0000 | 0.0000 | 0.0000 |
| 30 | 18.23 | 19.27 | 0.4039 | 0.8506 | 0.0540 |
| 40 | 17.75 | 20.19 | 0.7083 | 1.2756 | 0.0809 |
| 50 | 17.00 | 21.45 | 1.0322 | 1.6271 | 0.1032 |
| 75 | 13.92 | 25.64 | 1.8127 | 2.1984 | 0.1395 |
| 100 | 9.27 | 30.73 | 2.4901 | 2.4942 | 0.1582 |
| 125 | 3.27 | 36.29 | 3.0658 | 2.6571 | 0.1686 |
| 150 | −3.88 | 42.13 | 3.5595 | 2.7540 | 0.1747 |
| 200 | −21.03 | 54.24 | 4.3679 | 2.8569 | 0.1812 |
| 250 | −41.29 | 66.67 | 5.0113 | 2.9070 | 0.1844 |
| 300 | −64.06 | 79.26 | 5.5440 | 2.9348 | 0.1862 |
| 350 | −88.95 | 91.95 | 5.9978 | 2.9519 | 0.1873 |
| 400 | −115.66 | 104.69 | 6.3927 | 2.9630 | 0.1880 |
| 450 | −143.97 | 117.48 | 6.7422 | 2.9707 | 0.1885 |
| 500 | −173.71 | 130.29 | 7.0555 | 2.9762 | 0.1888 |
| 600 | −236.92 | 155.97 | 7.5988 | 2.9835 | 0.1893 |
| 700 | −304.44 | 181.70 | 8.0591 | 2.9878 | 0.1895 |
| 800 | −375.64 | 207.46 | 8.4583 | 2.9907 | 0.1897 |
| 900 | −450.08 | 233.24 | 8.8106 | 2.9926 | 0.1899 |
| 1000 | −527.38 | 259.04 | 9.1260 | 2.9940 | 0.1899 |

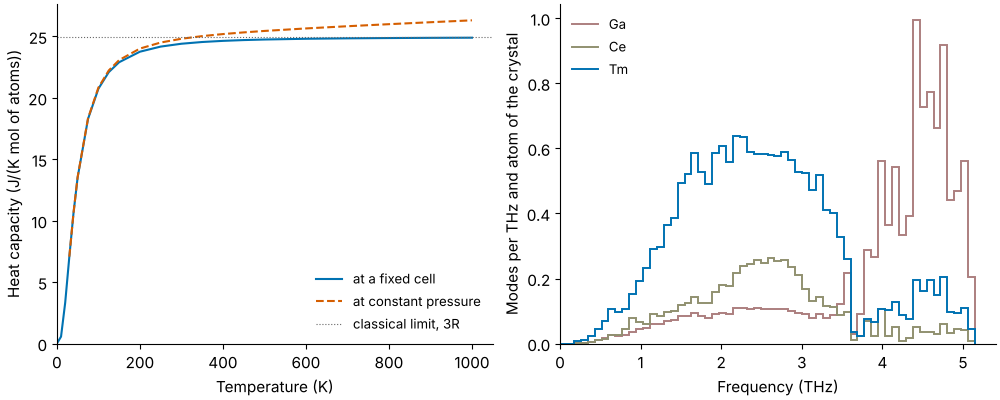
The lattice's heat capacity in S304 (left), and the density of the phonons from which it comes, divided among the elements by their shares of each mode's kinetic energy (right).

#### Stiffness

The cell was strained by ±0.6% in each of the six Voigt directions, with shears as engineering strains, and its atoms were relaxed each time. x, y and z are the Cartesian axes in which the conventional cell's unit vectors are a = (1.000, −0.004, 0.003), b = (0.005, 0.308, 0.951), c = (0.002, −1.000, −0.007). Stresses are in GPa, and positive in tension.

| Strain | xx | yy | zz | yz | xz | xy | Energy (meV/atom) | Largest shift (Å) |
| --- | --- | --- | --- | --- | --- | --- | --- | --- |
| +xx | 0.473 | 0.220 | 0.250 | 0.002 | −0.024 | 0.025 | 0.224 | 0.040 |
| −xx | −0.482 | −0.232 | −0.261 | −0.010 | 0.033 | −0.027 | 0.226 | 0.031 |
| +yy | 0.224 | 0.597 | 0.125 | −0.018 | −0.002 | 0.021 | 0.284 | 0.021 |
| −yy | −0.226 | −0.618 | −0.127 | 0.020 | 0.003 | −0.023 | 0.290 | 0.020 |
| +zz | 0.252 | 0.126 | 0.547 | 0.072 | 0.006 | 0.004 | 0.260 | 0.016 |
| −zz | −0.257 | −0.126 | −0.563 | −0.078 | −0.006 | −0.005 | 0.265 | 0.017 |
| +yz | 0.003 | −0.019 | 0.075 | 0.103 | −0.001 | −0.001 | 0.049 | 0.025 |
| −yz | −0.009 | 0.018 | −0.075 | −0.107 | 0.001 | 0.001 | 0.051 | 0.021 |
| +xz | −0.026 | −0.002 | 0.003 | −0.001 | 0.154 | 0.052 | 0.073 | 0.008 |
| −xz | 0.030 | 0.002 | −0.008 | 0.000 | −0.152 | −0.054 | 0.072 | 0.008 |
| +xy | 0.026 | 0.018 | 0.004 | −0.001 | 0.054 | 0.171 | 0.081 | 0.018 |
| −xy | −0.026 | −0.025 | −0.006 | 0.002 | −0.052 | −0.170 | 0.081 | 0.019 |

Each column of the stiffness is the difference between two such stresses over 0.012. So C₁₁ = (0.473 − (−0.482))/0.012 = 79.6 GPa. Making the matrix symmetric and giving it the relaxed structure's symmetry changes no entry by more than 0.1 GPa.

| C (GPa) | xx | yy | zz | yz | xz | xy |
| --- | --- | --- | --- | --- | --- | --- |
| xx | 79.6 | 37.6 | 42.5 | 1.0 | −4.7 | 4.3 |
| yy | 37.6 | 101.3 | 21.0 | −3.1 | −0.4 | 3.6 |
| zz | 42.5 | 21.0 | 92.5 | 12.5 | 1.0 | 0.8 |
| yz | 1.0 | −3.1 | 12.5 | 17.5 | −0.1 | −0.2 |
| xz | −4.7 | −0.4 | 1.0 | −0.1 | 25.6 | 8.8 |
| xy | 4.3 | 3.6 | 0.8 | −0.2 | 8.8 | 28.4 |

Its least eigenvalue is 14.3 GPa, so it resists every strain. Its inverse is the compliance S, and one over the sum of S's upper left nine entries is the static bulk modulus under even pressure, 51.5 GPa.

#### Grüneisen parameters

The force constants were calculated again in each of the twelve strained cells. A mode with eigenvector e and angular frequency ω then has γᵢ = −⟨e|∂D/∂εᵢ|e⟩/(2ω²) = −∂ln ω/∂εᵢ, where D is the dynamical matrix, and its volume parameter is the mean of γ along x, y and z. The optical modes at Γ are these. Modes within 0.005 THz share their mean.

| Mode | THz | Mostly | γ xx | γ yy | γ zz | γ volume |
| --- | --- | --- | --- | --- | --- | --- |
| 4 | 0.38 | Tm 77% | −10.14 | 6.90 | 14.91 | 3.89 |
| 5 | 0.86 | Tm 50% | 11.35 | 8.21 | −2.01 | 5.85 |
| 6 | 0.91 | Tm 56% | 4.68 | 1.09 | 2.29 | 2.68 |
| 7 | 1.00 | Tm 74% | 2.58 | 1.24 | 1.14 | 1.65 |
| 8 | 1.12 | Tm 54% | 4.65 | 2.94 | −0.42 | 2.39 |
| 9 | 1.16 | Tm 69% | −0.60 | 0.39 | 1.56 | 0.45 |
| 10 | 1.21 | Tm 71% | −1.03 | 1.54 | 1.04 | 0.52 |
| 11 | 1.25 | Tm 69% | 0.06 | 1.60 | 1.29 | 0.98 |
| 12 | 1.32 | Tm 65% | 0.55 | 0.79 | 1.19 | 0.84 |
| 13 | 1.34 | Tm 65% | 0.02 | 0.72 | 1.49 | 0.74 |
| 14 | 1.38 | Tm 78% | 0.45 | 1.31 | 1.53 | 1.10 |
| 15 | 1.43 | Tm 64% | 1.67 | 1.80 | 1.20 | 1.56 |
| 16 | 1.46 | Tm 64% | 0.89 | 1.90 | 0.98 | 1.26 |
| 17 | 1.48 | Tm 64% | 0.19 | 0.38 | 0.68 | 0.42 |
| 18 | 1.53 | Tm 68% | 1.35 | 1.36 | 1.20 | 1.30 |
| 19 | 1.57 | Tm 66% | −0.29 | 0.84 | 1.49 | 0.68 |
| 20 | 1.59 | Tm 76% | 1.02 | 1.61 | 1.90 | 1.51 |
| 21 | 1.64 | Tm 68% | 1.15 | 1.49 | 1.90 | 1.51 |
| 22 | 1.66 | Tm 75% | 0.79 | 1.18 | 1.28 | 1.08 |
| 23 | 1.69 | Tm 71% | 0.75 | 0.85 | 1.38 | 0.99 |
| 24 | 1.72 | Tm 73% | 0.36 | 1.19 | 1.08 | 0.88 |
| 25 | 1.74 | Tm 74% | 0.22 | 1.92 | 0.86 | 1.00 |
| 26 | 1.76 | Tm 62% | 0.57 | 1.12 | 1.33 | 1.01 |
| 27 | 1.78 | Tm 68% | 0.62 | 1.11 | 1.28 | 1.00 |
| 28 | 1.79 | Tm 78% | 1.40 | 2.30 | 1.07 | 1.59 |
| 29 | 1.84 | Tm 74% | 0.91 | 0.95 | 1.45 | 1.10 |
| 30 | 1.88 | Tm 79% | 0.94 | 1.59 | 1.00 | 1.17 |
| 31 | 1.89 | Tm 77% | 0.62 | 1.60 | 1.21 | 1.14 |
| 32 | 1.93 | Tm 76% | 1.11 | 1.44 | 0.63 | 1.06 |
| 33 | 1.94 | Tm 73% | 1.93 | 1.28 | 1.23 | 1.48 |
| 34 | 1.96 | Tm 62% | 2.08 | 1.71 | 1.11 | 1.63 |
| 35 | 1.99 | Tm 66% | 0.95 | 0.67 | 0.68 | 0.77 |
| 36 | 2.03 | Tm 72% | 1.99 | 0.82 | 1.19 | 1.33 |
| 37 | 2.05 | Tm 68% | 0.81 | 1.08 | 0.92 | 0.93 |
| 38 | 2.07 | Tm 63% | 1.62 | 1.54 | 1.37 | 1.51 |
| 39 | 2.12 | Tm 68% | 0.56 | 1.28 | 0.89 | 0.91 |
| 40 | 2.13 | Tm 60% | 0.82 | 1.35 | 1.30 | 1.15 |
| 41 | 2.15 | Tm 68% | 0.64 | 1.15 | 0.91 | 0.90 |
| 42 | 2.17 | Tm 70% | 1.48 | 0.88 | 1.19 | 1.18 |
| 43 | 2.20 | Tm 71% | 0.89 | 0.73 | 1.24 | 0.95 |
| 44 | 2.22 | Tm 47% | 1.25 | 0.96 | 0.47 | 0.89 |
| 45 | 2.25 | Tm 70% | 0.76 | 0.32 | 1.13 | 0.74 |
| 46 | 2.26 | Tm 63% | 0.80 | 1.67 | 1.21 | 1.23 |
| 47 | 2.26 | Tm 69% | 0.77 | 1.40 | 0.99 | 1.05 |
| 48 | 2.29 | Tm 64% | 1.22 | 1.17 | 1.27 | 1.22 |
| 49 | 2.30 | Tm 64% | 1.21 | 1.66 | 1.06 | 1.31 |
| 50 | 2.32 | Tm 69% | 0.36 | 0.89 | 1.40 | 0.88 |
| 51 | 2.36 | Tm 58% | 0.90 | 1.19 | 0.53 | 0.87 |
| 52 | 2.38 | Tm 58% | 1.34 | 0.84 | 1.24 | 1.14 |
| 53 | 2.42 | Tm 56% | 1.44 | 1.06 | 1.25 | 1.25 |
| 54 | 2.44 | Tm 65% | 1.11 | 0.77 | 1.28 | 1.05 |
| 55 | 2.47 | Tm 59% | 0.87 | 1.18 | 1.09 | 1.05 |
| 56 | 2.50 | Tm 58% | 1.06 | 1.38 | 1.29 | 1.24 |
| 57 | 2.51 | Tm 67% | 1.06 | 1.08 | 1.43 | 1.19 |
| 58 | 2.54 | Tm 65% | 0.94 | 1.10 | 0.94 | 0.99 |
| 59 | 2.55 | Tm 63% | 0.76 | 0.95 | 1.20 | 0.97 |
| 60 | 2.57 | Tm 60% | 0.79 | 0.97 | 1.00 | 0.92 |
| 61 | 2.60 | Tm 62% | 1.04 | 1.05 | 0.89 | 1.00 |
| 62 | 2.63 | Tm 55% | 0.63 | 0.73 | 1.29 | 0.88 |
| 63 | 2.65 | Tm 75% | 0.84 | 1.66 | 0.97 | 1.16 |
| 64 | 2.66 | Tm 74% | 1.36 | 1.02 | 1.32 | 1.23 |
| 65 | 2.72 | Tm 67% | 1.15 | 0.79 | 1.66 | 1.20 |
| 66 | 2.73 | Tm 73% | 1.28 | 1.20 | 1.03 | 1.17 |
| 67 | 2.75 | Tm 64% | 1.09 | 1.18 | 1.27 | 1.18 |
| 68 | 2.76 | Tm 58% | 0.81 | 1.33 | 1.27 | 1.14 |
| 69 | 2.79 | Tm 71% | 0.96 | 0.79 | 1.23 | 0.99 |
| 70 | 2.81 | Tm 60% | 0.94 | 1.26 | 1.02 | 1.07 |
| 71 | 2.82 | Tm 65% | 1.17 | 1.05 | 1.18 | 1.13 |
| 72 | 2.84 | Tm 54% | 1.28 | 0.99 | 1.00 | 1.09 |
| 73 | 2.85 | Tm 62% | 1.05 | 0.93 | 1.15 | 1.04 |
| 74 | 2.90 | Tm 58% | 1.24 | 1.06 | 1.13 | 1.14 |
| 75 | 2.91 | Tm 61% | 0.91 | 1.00 | 1.18 | 1.03 |
| 76 | 2.93 | Tm 60% | 0.95 | 1.01 | 1.29 | 1.08 |
| 77 | 2.97 | Tm 58% | 0.98 | 0.95 | 1.11 | 1.01 |
| 78 | 2.99 | Tm 74% | 1.19 | 1.08 | 1.23 | 1.16 |
| 79 | 2.99 | Tm 62% | 1.19 | 1.08 | 1.23 | 1.16 |
| 80 | 3.01 | Tm 59% | 0.94 | 1.38 | 0.81 | 1.04 |
| 81 | 3.04 | Tm 61% | 1.31 | 0.76 | 1.05 | 1.04 |
| 82 | 3.06 | Tm 67% | 1.54 | 0.90 | 1.27 | 1.24 |
| 83 | 3.09 | Tm 68% | 1.33 | 1.31 | 1.18 | 1.27 |
| 84 | 3.12 | Tm 72% | 1.46 | 1.00 | 0.90 | 1.12 |
| 85 | 3.17 | Tm 69% | 1.70 | 1.01 | 1.14 | 1.28 |
| 86 | 3.20 | Tm 59% | 1.05 | 0.70 | 1.20 | 0.99 |
| 87 | 3.24 | Tm 75% | 1.40 | 1.03 | 1.07 | 1.17 |
| 88 | 3.29 | Tm 74% | 1.82 | 1.09 | 1.08 | 1.33 |
| 89 | 3.31 | Tm 72% | 1.72 | 0.99 | 1.12 | 1.28 |
| 90 | 3.33 | Tm 63% | 0.96 | 1.24 | 1.19 | 1.13 |
| 91 | 3.37 | Tm 70% | 1.55 | 1.16 | 1.00 | 1.23 |
| 92 | 3.39 | Tm 76% | 1.54 | 0.80 | 1.30 | 1.21 |
| 93 | 3.43 | Tm 70% | 1.71 | 1.01 | 1.06 | 1.26 |
| 94 | 3.47 | Tm 60% | 1.02 | 1.24 | 1.17 | 1.14 |
| 95 | 3.50 | Tm 43% | 0.87 | 0.85 | 1.47 | 1.06 |
| 96 | 3.53 | Tm 60% | 1.45 | 0.90 | 1.21 | 1.19 |
| 97 | 3.55 | Tm 54% | 1.02 | 0.83 | 1.15 | 1.00 |
| 98 | 3.60 | Tm 44% | 1.44 | 1.14 | 1.49 | 1.36 |
| 99 | 3.77 | Ga 66% | 1.59 | 1.84 | 2.10 | 1.84 |
| 100 | 3.83 | Ga 65% | 2.27 | 1.64 | 1.29 | 1.73 |
| 101 | 3.86 | Ga 78% | 2.22 | 1.26 | 2.00 | 1.83 |
| 102 | 3.95 | Ga 73% | 2.74 | 1.72 | 1.91 | 2.12 |
| 103 | 3.98 | Ga 71% | 0.77 | 1.26 | 0.82 | 0.95 |
| 104 | 3.99 | Ga 74% | 2.83 | 1.90 | 2.87 | 2.53 |
| 105 | 4.02 | Ga 76% | 1.53 | 1.58 | 1.55 | 1.56 |
| 106 | 4.06 | Ga 75% | 1.99 | 0.91 | 1.06 | 1.32 |
| 107 | 4.09 | Ga 75% | 2.12 | 1.32 | 1.12 | 1.52 |
| 108 | 4.13 | Ga 75% | 2.68 | 1.46 | 1.15 | 1.76 |
| 109 | 4.17 | Ga 75% | 2.02 | 1.58 | 1.41 | 1.67 |
| 110 | 4.18 | Ga 78% | 1.19 | 1.30 | 0.83 | 1.11 |
| 111 | 4.22 | Ga 78% | 2.15 | 1.41 | 1.87 | 1.81 |
| 112 | 4.28 | Ga 79% | 1.38 | 2.26 | 1.54 | 1.73 |
| 113 | 4.34 | Ga 83% | 1.55 | 2.06 | 1.48 | 1.70 |
| 114 | 4.36 | Ga 82% | 2.22 | 1.71 | 1.31 | 1.75 |
| 115 | 4.38 | Ga 82% | 1.90 | 1.72 | 1.81 | 1.81 |
| 116 | 4.39 | Ga 84% | 1.77 | 1.83 | 1.94 | 1.85 |
| 117 | 4.42 | Ga 81% | 1.34 | 1.63 | 1.60 | 1.53 |
| 118 | 4.43 | Ga 82% | 2.25 | 1.49 | 1.38 | 1.71 |
| 119 | 4.45 | Ga 80% | 1.95 | 1.73 | 1.33 | 1.67 |
| 120 | 4.46 | Ga 77% | 2.21 | 1.81 | 1.31 | 1.78 |
| 121 | 4.48 | Ga 80% | 1.41 | 1.94 | 1.58 | 1.64 |
| 122 | 4.50 | Ga 80% | 1.71 | 1.89 | 1.54 | 1.71 |
| 123 | 4.55 | Ga 76% | 1.25 | 1.82 | 1.28 | 1.45 |
| 124 | 4.57 | Ga 78% | 1.79 | 1.83 | 0.98 | 1.53 |
| 125 | 4.58 | Ga 78% | 1.76 | 1.68 | 1.08 | 1.50 |
| 126 | 4.60 | Ga 75% | 1.64 | 1.49 | 0.92 | 1.35 |
| 127 | 4.64 | Ga 80% | 1.86 | 1.52 | 1.09 | 1.49 |
| 128 | 4.65 | Ga 79% | 1.73 | 1.72 | 1.17 | 1.54 |
| 129 | 4.68 | Ga 79% | 2.56 | 1.97 | 0.83 | 1.79 |
| 130 | 4.69 | Ga 79% | 2.16 | 1.63 | 1.65 | 1.81 |
| 131 | 4.72 | Ga 80% | 2.17 | 1.76 | 1.37 | 1.77 |
| 132 | 4.73 | Ga 79% | 2.00 | 1.50 | 1.27 | 1.59 |
| 133 | 4.75 | Ga 75% | 2.44 | 1.07 | 0.79 | 1.44 |
| 134 | 4.77 | Ga 76% | 2.42 | 1.95 | 1.68 | 2.02 |
| 135 | 4.81 | Ga 76% | 2.00 | 1.78 | 1.42 | 1.73 |
| 136 | 4.81 | Ga 78% | 2.00 | 1.78 | 1.42 | 1.73 |
| 137 | 4.86 | Ga 76% | 1.98 | 1.53 | 1.69 | 1.73 |
| 138 | 4.89 | Ga 77% | 2.13 | 1.75 | 1.06 | 1.65 |
| 139 | 4.93 | Ga 76% | 2.58 | 1.82 | 0.89 | 1.76 |
| 140 | 4.95 | Ga 80% | 2.02 | 1.69 | 0.91 | 1.54 |
| 141 | 4.99 | Ga 79% | 2.38 | 1.83 | 0.87 | 1.69 |
| 142 | 5.02 | Ga 77% | 1.77 | 1.18 | 0.95 | 1.30 |
| 143 | 5.07 | Ga 78% | 2.60 | 1.63 | 1.10 | 1.78 |
| 144 | 5.15 | Ga 78% | 2.61 | 1.69 | 1.36 | 1.89 |

Over the whole mesh, with the branches numbered by frequency at each wave vector:

| Branch | Range (THz) | Mean γ | Its standard deviation | Heat capacity at 300 K (k) | Mostly |
| --- | --- | --- | --- | --- | --- |
| 1 | 0.17 to 0.78 | 1.99 | 1.31 | 0.999 | Tm 67% |
| 2 | 0.21 to 0.89 | 1.59 | 1.11 | 0.999 | Tm 64% |
| 3 | 0.36 to 0.98 | 1.51 | 0.89 | 0.999 | Tm 63% |
| 4 | 0.42 to 1.01 | 1.84 | 0.88 | 0.998 | Tm 59% |
| 5 | 0.83 to 1.08 | 1.92 | 1.06 | 0.998 | Tm 61% |
| 6 | 0.92 to 1.12 | 1.66 | 0.59 | 0.998 | Tm 65% |
| 7 | 1.01 to 1.16 | 1.49 | 0.47 | 0.997 | Tm 69% |
| 8 | 1.08 to 1.21 | 1.38 | 0.43 | 0.997 | Tm 66% |
| 9 | 1.14 to 1.26 | 1.16 | 0.35 | 0.997 | Tm 66% |
| 10 | 1.17 to 1.32 | 1.19 | 0.35 | 0.997 | Tm 67% |
| 11 | 1.22 to 1.35 | 1.16 | 0.29 | 0.996 | Tm 68% |
| 12 | 1.27 to 1.40 | 1.21 | 0.31 | 0.996 | Tm 69% |
| 13 | 1.31 to 1.44 | 1.24 | 0.27 | 0.996 | Tm 68% |
| 14 | 1.35 to 1.47 | 1.25 | 0.28 | 0.996 | Tm 69% |
| 15 | 1.40 to 1.49 | 1.17 | 0.27 | 0.996 | Tm 70% |
| 16 | 1.42 to 1.52 | 1.27 | 0.27 | 0.995 | Tm 71% |
| 17 | 1.47 to 1.55 | 1.27 | 0.31 | 0.995 | Tm 71% |
| 18 | 1.50 to 1.57 | 1.25 | 0.26 | 0.995 | Tm 71% |
| 19 | 1.53 to 1.60 | 1.18 | 0.25 | 0.995 | Tm 71% |
| 20 | 1.56 to 1.63 | 1.13 | 0.23 | 0.995 | Tm 72% |
| 21 | 1.59 to 1.66 | 1.09 | 0.27 | 0.994 | Tm 71% |
| 22 | 1.62 to 1.68 | 1.09 | 0.21 | 0.994 | Tm 71% |
| 23 | 1.64 to 1.71 | 1.09 | 0.21 | 0.994 | Tm 71% |
| 24 | 1.67 to 1.73 | 1.13 | 0.22 | 0.994 | Tm 71% |
| 25 | 1.70 to 1.76 | 1.08 | 0.23 | 0.994 | Tm 72% |
| 26 | 1.71 to 1.79 | 1.09 | 0.18 | 0.993 | Tm 71% |
| 27 | 1.75 to 1.82 | 1.11 | 0.18 | 0.993 | Tm 71% |
| 28 | 1.78 to 1.85 | 1.14 | 0.18 | 0.993 | Tm 70% |
| 29 | 1.81 to 1.88 | 1.12 | 0.17 | 0.993 | Tm 70% |
| 30 | 1.83 to 1.90 | 1.13 | 0.15 | 0.993 | Tm 71% |
| 31 | 1.86 to 1.93 | 1.15 | 0.15 | 0.992 | Tm 70% |
| 32 | 1.89 to 1.96 | 1.17 | 0.14 | 0.992 | Tm 71% |
| 33 | 1.92 to 1.97 | 1.14 | 0.14 | 0.992 | Tm 70% |
| 34 | 1.95 to 2.00 | 1.18 | 0.14 | 0.992 | Tm 69% |
| 35 | 1.97 to 2.02 | 1.14 | 0.15 | 0.992 | Tm 69% |
| 36 | 1.99 to 2.05 | 1.21 | 0.14 | 0.991 | Tm 69% |
| 37 | 2.02 to 2.07 | 1.16 | 0.14 | 0.991 | Tm 68% |
| 38 | 2.03 to 2.10 | 1.13 | 0.14 | 0.991 | Tm 68% |
| 39 | 2.06 to 2.13 | 1.13 | 0.15 | 0.991 | Tm 68% |
| 40 | 2.08 to 2.16 | 1.15 | 0.12 | 0.990 | Tm 67% |
| 41 | 2.11 to 2.18 | 1.16 | 0.14 | 0.990 | Tm 67% |
| 42 | 2.13 to 2.20 | 1.12 | 0.14 | 0.990 | Tm 66% |
| 43 | 2.15 to 2.22 | 1.16 | 0.16 | 0.990 | Tm 67% |
| 44 | 2.17 to 2.24 | 1.13 | 0.16 | 0.990 | Tm 66% |
| 45 | 2.19 to 2.26 | 1.14 | 0.15 | 0.989 | Tm 66% |
| 46 | 2.21 to 2.28 | 1.15 | 0.14 | 0.989 | Tm 66% |
| 47 | 2.23 to 2.30 | 1.14 | 0.11 | 0.989 | Tm 65% |
| 48 | 2.25 to 2.33 | 1.11 | 0.12 | 0.989 | Tm 64% |
| 49 | 2.28 to 2.36 | 1.12 | 0.13 | 0.989 | Tm 62% |
| 50 | 2.30 to 2.38 | 1.09 | 0.12 | 0.988 | Tm 62% |
| 51 | 2.32 to 2.40 | 1.10 | 0.12 | 0.988 | Tm 62% |
| 52 | 2.34 to 2.44 | 1.09 | 0.11 | 0.988 | Tm 63% |
| 53 | 2.36 to 2.47 | 1.11 | 0.11 | 0.988 | Tm 62% |
| 54 | 2.38 to 2.49 | 1.08 | 0.12 | 0.988 | Tm 62% |
| 55 | 2.40 to 2.51 | 1.07 | 0.10 | 0.987 | Tm 61% |
| 56 | 2.42 to 2.52 | 1.06 | 0.11 | 0.987 | Tm 61% |
| 57 | 2.45 to 2.54 | 1.09 | 0.10 | 0.987 | Tm 62% |
| 58 | 2.47 to 2.56 | 1.07 | 0.10 | 0.987 | Tm 62% |
| 59 | 2.49 to 2.59 | 1.07 | 0.10 | 0.986 | Tm 63% |
| 60 | 2.52 to 2.60 | 1.05 | 0.10 | 0.986 | Tm 62% |
| 61 | 2.54 to 2.62 | 1.06 | 0.09 | 0.986 | Tm 61% |
| 62 | 2.56 to 2.65 | 1.06 | 0.09 | 0.986 | Tm 62% |
| 63 | 2.59 to 2.67 | 1.05 | 0.09 | 0.985 | Tm 62% |
| 64 | 2.62 to 2.68 | 1.04 | 0.08 | 0.985 | Tm 60% |
| 65 | 2.64 to 2.71 | 1.06 | 0.09 | 0.985 | Tm 61% |
| 66 | 2.66 to 2.73 | 1.06 | 0.08 | 0.985 | Tm 62% |
| 67 | 2.68 to 2.75 | 1.06 | 0.09 | 0.984 | Tm 62% |
| 68 | 2.70 to 2.77 | 1.04 | 0.08 | 0.984 | Tm 61% |
| 69 | 2.72 to 2.79 | 1.06 | 0.09 | 0.984 | Tm 62% |
| 70 | 2.74 to 2.81 | 1.07 | 0.09 | 0.984 | Tm 62% |
| 71 | 2.77 to 2.83 | 1.11 | 0.09 | 0.983 | Tm 62% |
| 72 | 2.79 to 2.87 | 1.09 | 0.09 | 0.983 | Tm 62% |
| 73 | 2.80 to 2.90 | 1.11 | 0.08 | 0.983 | Tm 62% |
| 74 | 2.82 to 2.92 | 1.10 | 0.07 | 0.983 | Tm 62% |
| 75 | 2.84 to 2.95 | 1.10 | 0.07 | 0.982 | Tm 62% |
| 76 | 2.86 to 2.97 | 1.10 | 0.08 | 0.982 | Tm 63% |
| 77 | 2.89 to 2.99 | 1.08 | 0.09 | 0.982 | Tm 63% |
| 78 | 2.92 to 3.03 | 1.08 | 0.09 | 0.981 | Tm 64% |
| 79 | 2.94 to 3.04 | 1.11 | 0.08 | 0.981 | Tm 64% |
| 80 | 2.95 to 3.07 | 1.11 | 0.08 | 0.981 | Tm 66% |
| 81 | 2.98 to 3.09 | 1.13 | 0.08 | 0.980 | Tm 67% |
| 82 | 3.02 to 3.14 | 1.13 | 0.06 | 0.980 | Tm 68% |
| 83 | 3.03 to 3.20 | 1.14 | 0.07 | 0.980 | Tm 70% |
| 84 | 3.06 to 3.22 | 1.12 | 0.06 | 0.979 | Tm 70% |
| 85 | 3.09 to 3.24 | 1.14 | 0.08 | 0.979 | Tm 69% |
| 86 | 3.12 to 3.25 | 1.14 | 0.07 | 0.979 | Tm 70% |
| 87 | 3.15 to 3.28 | 1.15 | 0.07 | 0.978 | Tm 69% |
| 88 | 3.17 to 3.30 | 1.16 | 0.07 | 0.978 | Tm 68% |
| 89 | 3.20 to 3.33 | 1.18 | 0.06 | 0.977 | Tm 68% |
| 90 | 3.23 to 3.36 | 1.17 | 0.06 | 0.977 | Tm 67% |
| 91 | 3.25 to 3.39 | 1.19 | 0.05 | 0.977 | Tm 68% |
| 92 | 3.33 to 3.44 | 1.19 | 0.05 | 0.976 | Tm 66% |
| 93 | 3.36 to 3.45 | 1.19 | 0.07 | 0.976 | Tm 68% |
| 94 | 3.41 to 3.48 | 1.14 | 0.07 | 0.975 | Tm 61% |
| 95 | 3.43 to 3.52 | 1.12 | 0.08 | 0.975 | Tm 59% |
| 96 | 3.46 to 3.55 | 1.19 | 0.07 | 0.974 | Tm 64% |
| 97 | 3.55 to 3.59 | 1.10 | 0.18 | 0.973 | Ga 43% |
| 98 | 3.58 to 3.62 | 1.25 | 0.12 | 0.973 | Ga 44% |
| 99 | 3.76 to 3.79 | 1.82 | 0.02 | 0.970 | Ga 66% |
| 100 | 3.81 to 3.85 | 1.68 | 0.03 | 0.969 | Ga 65% |
| 101 | 3.85 to 3.89 | 1.82 | 0.02 | 0.969 | Ga 75% |
| 102 | 3.92 to 3.96 | 2.09 | 0.07 | 0.968 | Ga 75% |
| 103 | 3.96 to 3.98 | 1.49 | 0.15 | 0.967 | Ga 72% |
| 104 | 3.99 to 4.02 | 1.87 | 0.23 | 0.967 | Ga 73% |
| 105 | 4.01 to 4.03 | 1.60 | 0.13 | 0.966 | Ga 73% |
| 106 | 4.06 to 4.08 | 1.44 | 0.06 | 0.965 | Ga 73% |
| 107 | 4.08 to 4.11 | 1.53 | 0.06 | 0.965 | Ga 75% |
| 108 | 4.12 to 4.14 | 1.71 | 0.04 | 0.964 | Ga 74% |
| 109 | 4.16 to 4.18 | 1.51 | 0.16 | 0.964 | Ga 76% |
| 110 | 4.18 to 4.19 | 1.29 | 0.12 | 0.964 | Ga 76% |
| 111 | 4.22 to 4.25 | 1.81 | 0.06 | 0.963 | Ga 77% |
| 112 | 4.27 to 4.30 | 1.78 | 0.02 | 0.962 | Ga 78% |
| 113 | 4.34 to 4.35 | 1.77 | 0.04 | 0.961 | Ga 82% |
| 114 | 4.36 to 4.39 | 1.77 | 0.04 | 0.960 | Ga 81% |
| 115 | 4.38 to 4.41 | 1.72 | 0.07 | 0.960 | Ga 81% |
| 116 | 4.39 to 4.42 | 1.71 | 0.10 | 0.960 | Ga 81% |
| 117 | 4.41 to 4.45 | 1.73 | 0.10 | 0.959 | Ga 80% |
| 118 | 4.43 to 4.45 | 1.77 | 0.04 | 0.959 | Ga 80% |
| 119 | 4.45 to 4.47 | 1.70 | 0.03 | 0.959 | Ga 80% |
| 120 | 4.46 to 4.49 | 1.72 | 0.06 | 0.958 | Ga 79% |
| 121 | 4.48 to 4.51 | 1.66 | 0.07 | 0.958 | Ga 79% |
| 122 | 4.50 to 4.53 | 1.67 | 0.05 | 0.958 | Ga 78% |
| 123 | 4.53 to 4.56 | 1.59 | 0.06 | 0.957 | Ga 77% |
| 124 | 4.55 to 4.57 | 1.59 | 0.09 | 0.957 | Ga 77% |
| 125 | 4.57 to 4.59 | 1.41 | 0.19 | 0.956 | Ga 77% |
| 126 | 4.59 to 4.61 | 1.25 | 0.22 | 0.956 | Ga 76% |
| 127 | 4.61 to 4.64 | 1.49 | 0.12 | 0.956 | Ga 78% |
| 128 | 4.64 to 4.66 | 1.66 | 0.12 | 0.955 | Ga 79% |
| 129 | 4.66 to 4.68 | 1.80 | 0.08 | 0.955 | Ga 79% |
| 130 | 4.67 to 4.70 | 1.75 | 0.08 | 0.954 | Ga 78% |
| 131 | 4.71 to 4.73 | 1.72 | 0.09 | 0.954 | Ga 78% |
| 132 | 4.73 to 4.75 | 1.68 | 0.11 | 0.953 | Ga 79% |
| 133 | 4.74 to 4.76 | 1.76 | 0.15 | 0.953 | Ga 77% |
| 134 | 4.76 to 4.79 | 1.62 | 0.17 | 0.953 | Ga 77% |
| 135 | 4.78 to 4.81 | 1.78 | 0.08 | 0.952 | Ga 77% |
| 136 | 4.80 to 4.82 | 1.71 | 0.10 | 0.952 | Ga 77% |
| 137 | 4.84 to 4.86 | 1.75 | 0.02 | 0.951 | Ga 77% |
| 138 | 4.89 to 4.90 | 1.64 | 0.04 | 0.950 | Ga 76% |
| 139 | 4.92 to 4.94 | 1.90 | 0.05 | 0.950 | Ga 77% |
| 140 | 4.95 to 4.97 | 1.36 | 0.06 | 0.949 | Ga 79% |
| 141 | 4.98 to 5.00 | 1.67 | 0.05 | 0.949 | Ga 79% |
| 142 | 5.00 to 5.03 | 1.35 | 0.08 | 0.948 | Ga 78% |
| 143 | 5.04 to 5.07 | 1.76 | 0.03 | 0.947 | Ga 79% |
| 144 | 5.14 to 5.15 | 1.89 | 0.01 | 0.945 | Ga 79% |

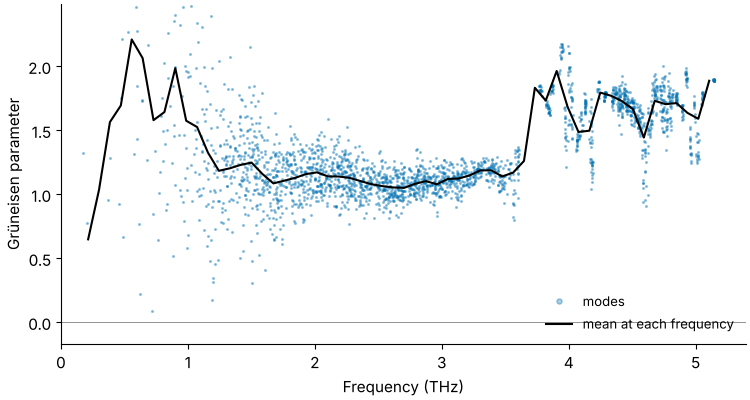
The volume Grüneisen parameters of 2,500 modes of S304 picked at random from the mesh, of which 19 lie outside the plot. A positive one softens as the crystal swells. Modes with a negative one hold 0.0% of the heat capacity at 300 K.

#### Expansion to first order

Warming at a fixed cell builds up a thermal pressure, positive in compression, whose slope with temperature is Σ c·γᵢ/V over the modes, where c is a mode's heat capacity. Letting the cell yield turns that into α = S·Σ c·γ/V. At 300 K, Cv = 2.9348 k per atom and V = 25.172 Å³ per atom, so Cv/V = 1.6097 MPa/K.

| Direction | γ, weighted by heat capacity | Thermal pressure's slope (MPa/K) | α (10⁻⁶/K) |
| --- | --- | --- | --- |
| xx | 1.398 | 2.251 | 16.68 |
| yy | 1.371 | 2.208 | 13.96 |
| zz | 1.217 | 1.958 | 9.79 |
| yz | 0.109 | 0.176 | 4.57 |
| xz | −0.111 | −0.178 | −1.68 |
| xy | −0.050 | −0.081 | −6.89 |

The first three add up to a volume coefficient of 40.4×10⁻⁶/K, and the shears are engineering strains. The tensor's principal values are 8.7, 12.3, 19.4×10⁻⁶/K. Zero-point motion alone swells the static cell by 0.31% in volume. The heat capacity at constant pressure adds T·V·α·C·α, which is 0.0488 k per atom at 300 K.

| T (K) | γ = αBV/Cv | α along a (10⁻⁶/K) | along b | along c | α volume | Volume over the static one (%) | Cp (J/(K mol of atoms)) |
| --- | --- | --- | --- | --- | --- | --- | --- |
| 30 | 1.224 | 2.58 | 3.78 | 5.01 | 11.09 | 0.320 | 7.075 |
| 40 | 1.229 | 4.67 | 5.40 | 6.80 | 16.69 | 0.334 | 10.615 |
| 50 | 1.241 | 6.76 | 6.72 | 8.28 | 21.50 | 0.354 | 13.548 |
| 75 | 1.265 | 10.75 | 8.83 | 10.74 | 29.60 | 0.418 | 18.333 |
| 100 | 1.277 | 13.05 | 9.91 | 12.04 | 33.91 | 0.498 | 20.833 |
| 125 | 1.283 | 14.37 | 10.50 | 12.76 | 36.30 | 0.586 | 22.228 |
| 150 | 1.287 | 15.17 | 10.85 | 13.19 | 37.74 | 0.679 | 23.074 |
| 200 | 1.291 | 16.04 | 11.22 | 13.66 | 39.26 | 0.872 | 24.008 |
| 250 | 1.293 | 16.46 | 11.40 | 13.88 | 40.01 | 1.070 | 24.501 |
| 300 | 1.294 | 16.70 | 11.50 | 14.01 | 40.43 | 1.272 | 24.807 |
| 350 | 1.295 | 16.85 | 11.56 | 14.08 | 40.68 | 1.474 | 25.022 |
| 400 | 1.295 | 16.94 | 11.60 | 14.13 | 40.85 | 1.678 | 25.188 |
| 450 | 1.295 | 17.01 | 11.63 | 14.17 | 40.96 | 1.883 | 25.325 |
| 500 | 1.296 | 17.06 | 11.65 | 14.19 | 41.05 | 2.088 | 25.443 |
| 600 | 1.296 | 17.12 | 11.68 | 14.23 | 41.15 | 2.499 | 25.647 |
| 700 | 1.296 | 17.16 | 11.69 | 14.25 | 41.22 | 2.911 | 25.827 |
| 800 | 1.296 | 17.18 | 11.70 | 14.26 | 41.26 | 3.323 | 25.994 |
| 900 | 1.296 | 17.20 | 11.71 | 14.27 | 41.29 | 3.736 | 26.153 |
| 1000 | 1.296 | 17.21 | 11.71 | 14.27 | 41.31 | 4.149 | 26.307 |

Under 30 K the mesh is too coarse for the few modes that count.

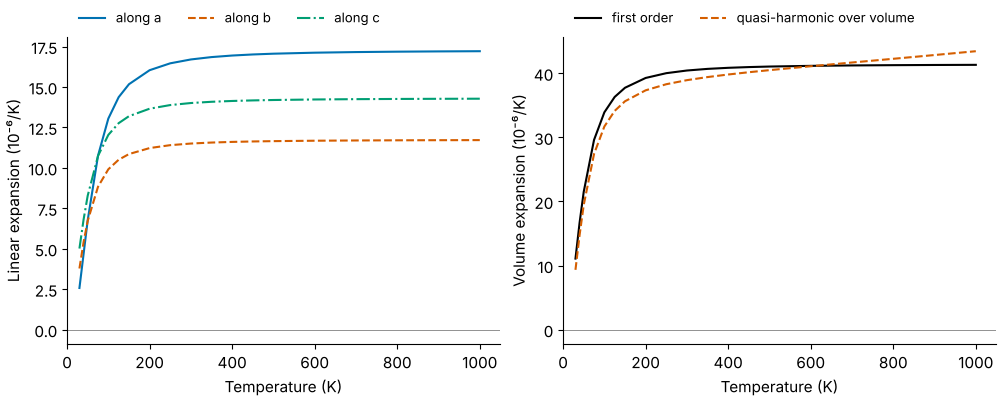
The coefficients of thermal expansion of S304, along the conventional cell's axes to first order (left) and of its volume (right). The quasi-harmonic curve ends where its least free energy leaves the volumes in the fit, or at 1,000 K.

#### The quasi-harmonic approximation over volume

At each of these volumes the cell's shape and the atoms were relaxed in the static potential, and the phonons were calculated again. Energies are in meV per atom, the static one being measured from the static minimum.

| Change (%) | Volume (Å³/atom) | Static energy | Static pressure (GPa) | Lowest mode (THz) | Mean (THz) | Phonons' free energy at 0 K | 300 K | 600 K | 900 K | In the fit |
| --- | --- | --- | --- | --- | --- | --- | --- | --- | --- | --- |
| −3.5 | 24.291 | 5.24 | 1.955 | 0.15 | 3.128 | 19.40 | −60.66 | −230.25 | −440.10 | yes |
| −2.0 | 24.669 | 1.67 | 1.080 | 0.16 | 3.067 | 19.03 | −62.10 | −233.08 | −444.33 | yes |
| −1.0 | 24.921 | 0.41 | 0.528 | 0.17 | 3.027 | 18.78 | −63.08 | −234.99 | −447.20 | yes |
| 0.0 | 25.172 | 0.00 | 0.000 | 0.17 | 2.988 | 18.54 | −64.06 | −236.92 | −450.07 | yes |
| 1.0 | 25.424 | 0.40 | −0.505 | 0.17 | 2.948 | 18.29 | −65.05 | −238.86 | −452.98 | yes |
| 2.0 | 25.676 | 1.58 | −0.994 | 0.17 | 2.909 | 18.04 | −66.05 | −240.83 | −455.93 | yes |
| 3.5 | 26.053 | 4.76 | −1.701 | 0.17 | 2.854 | 17.70 | −67.45 | −243.58 | −460.03 | yes |
| 5.0 | 26.431 | 9.57 | −2.375 | 0.17 | 2.800 | 17.37 | −68.81 | −246.26 | −464.05 | yes |
| 7.0 | 26.934 | 18.37 | −3.217 | 0.17 | 2.727 | 16.92 | −70.79 | −250.15 | −469.86 | yes |
| 9.5 | 27.564 | 32.94 | −4.184 | 0.17 | 2.637 | 16.36 | −73.33 | −255.16 | −477.35 | yes |

The static energy is fitted by a third-order Birch–Murnaghan curve, which gives the calculated pressures within 0.02 GPa, and the phonons' free energy by a parabola, which misses it at 300 K by at most 0.080 meV per atom. Their sum F is least at the equilibrium volume. There B = V·∂²F/∂V², α = (∂s/∂V)/B with s the entropy, and Cp = Cv + T·V·B·α².

| T (K) | Volume (Å³/atom) | B (GPa) | α volume (10⁻⁶/K) | The same to first order | Cp (J/(K mol of atoms)) |
| --- | --- | --- | --- | --- | --- |
| 0 | 25.2502 | 51.7 | 0.0 | 0.0 | 0.000 |
| 50 | 25.2600 | 51.6 | 19.4 | 21.5 | 13.603 |
| 75 | 25.2747 | 51.5 | 27.4 | 29.6 | 18.378 |
| 100 | 25.2935 | 51.4 | 31.7 | 33.9 | 20.863 |
| 125 | 25.3148 | 51.2 | 34.1 | 36.3 | 22.245 |
| 150 | 25.3369 | 51.1 | 35.6 | 37.7 | 23.080 |
| 200 | 25.3827 | 50.8 | 37.3 | 39.3 | 23.996 |
| 250 | 25.4310 | 50.5 | 38.3 | 40.0 | 24.474 |
| 300 | 25.4801 | 50.3 | 38.9 | 40.4 | 24.770 |
| 350 | 25.5300 | 50.0 | 39.4 | 40.7 | 24.976 |
| 400 | 25.5807 | 49.7 | 39.8 | 40.8 | 25.135 |
| 450 | 25.6322 | 49.4 | 40.2 | 41.0 | 25.266 |
| 500 | 25.6838 | 49.2 | 40.5 | 41.0 | 25.380 |
| 600 | 25.7885 | 48.6 | 41.1 | 41.2 | 25.579 |
| 700 | 25.8957 | 48.0 | 41.7 | 41.2 | 25.761 |
| 800 | 26.0045 | 47.5 | 42.3 | 41.3 | 25.934 |
| 900 | 26.1157 | 46.9 | 42.8 | 41.3 | 26.106 |
| 1000 | 26.2286 | 46.3 | 43.4 | 41.3 | 26.279 |

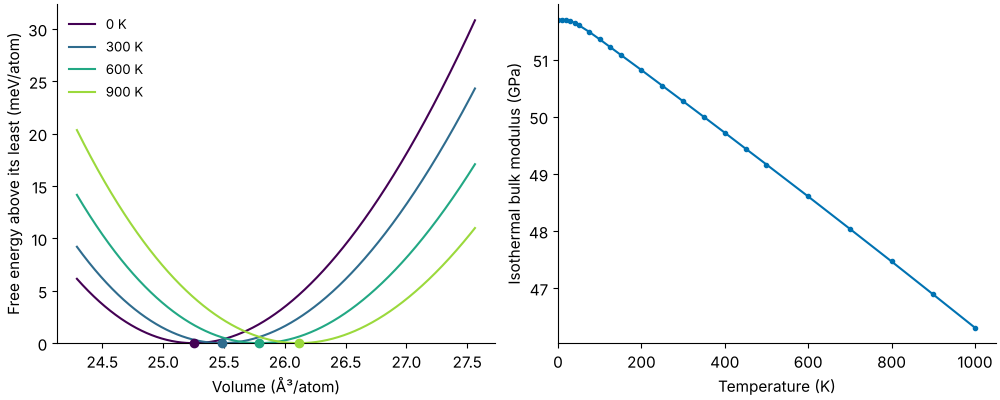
The fitted quasi-harmonic free energy of S304 against volume, each curve measured from its own lowest value, with a dot on each minimum that lies inside the range (left). The bulk modulus is the curvature at the minimum (right).

#### Error bars

The first-order calculation was repeated with a supercell of 768 atoms, a mesh of 6×4×4 and strains of ±1.0%. Its lowest mode is 0.25 THz. At 300 K the two runs give the following.

| Run | α along a (10⁻⁶/K) | along b | along c | α volume | γ = αBV/Cv | Static B (GPa) | Cp (J/(K mol of atoms)) | Entropy (J/(K mol of atoms)) |
| --- | --- | --- | --- | --- | --- | --- | --- | --- |
| Main | 16.70 | 11.50 | 14.01 | 40.43 | 1.29 | 51.52 | 24.81 | 46.10 |
| Repeated | 15.34 | 12.10 | 14.13 | 41.17 | 1.32 | 51.50 | 24.81 | 46.10 |

The fit over volume was repeated without an outer volume.

| Fit | B (GPa) | α volume (10⁻⁶/K) |
| --- | --- | --- |
| All volumes | 50.27 | 38.92 |
| Without the smallest | 50.05 | 38.96 |
| Without the largest | 50.60 | 38.60 |

| Value | Source | Arithmetic | Change |
| --- | --- | --- | --- |
| Volume expansion, first order (10⁻⁶/K) | supercell, mesh and strain | 41.17 − 40.43 | 0.74 |
| Volume expansion, first order (10⁻⁶/K) | the two theories | 38.92 − 40.43 | −1.51 |
| Volume expansion, quasi-harmonic over volume (10⁻⁶/K) | the two theories | 40.43 − 38.92 | 1.51 |
| Volume expansion, quasi-harmonic over volume (10⁻⁶/K) | the fit's range | 38.60 − 38.92 | −0.32 |
| Grüneisen parameter, αBV/Cv | supercell, mesh and strain | 1.32 − 1.29 | 0.03 |
| Grüneisen parameter, αBV/Cv | the two theories | −1.51 × 0.0320, which is BV/Cv in 10⁶ K | −0.05 |
| Cp (J/(K mol of atoms)) | supercell, mesh and strain | 24.81 − 24.81 | 0.00 |
| Cp (J/(K mol of atoms)) | the expansion's bar | 2 × 1.68/40.43 × 0.41, which is Cp − Cv | 0.03 |
| Vibrational entropy (J/(K mol of atoms)) | supercell, mesh and strain | 46.10 − 46.10 | 0.00 |
| Static bulk modulus (GPa) | supercell, mesh and strain | 51.50 − 51.52 | −0.02 |
| Bulk modulus, quasi-harmonic over volume (GPa) | the fit's range | 50.60 − 50.27 | 0.33 |

A value's bar is the root of the sum of the squares of its changes, and at least one in the last place that is printed.

### The polymorph's values

| At 300 K | Value | Error bar | The bar covers |
| --- | --- | --- | --- |
| Volume expansion, first order (10⁻⁶/K) | 40.4 | ±1.7 | supercell, mesh and strain; the two theories |
| Volume expansion, quasi-harmonic over volume (10⁻⁶/K) | 38.9 | ±1.5 | the two theories; the fit's range |
| Grüneisen parameter, αBV/Cv | 1.29 | ±0.06 | supercell, mesh and strain; the two theories |
| Cp (J/(K mol of atoms)) | 24.81 | ±0.03 | supercell, mesh and strain; the expansion's bar |
| Vibrational entropy (J/(K mol of atoms)) | 46.10 | ±0.01 | supercell, mesh and strain |
| Static bulk modulus (GPa) | 51.5 | ±0.1 | supercell, mesh and strain |
| Bulk modulus, quasi-harmonic over volume (GPa) | 50.3 | ±0.3 | the fit's range |
| Cp (J/(g K)) | 0.189 | ±0.001 | supercell, mesh and strain; the expansion's bar |
| Debye temperature of the hot limit, from the mean square frequency (K) | 200 | not calculated | nothing |

The linear expansion of S304 at 300 K, to first order and in 10⁻⁶/K, is:

| Run | Along a | Along b | Along c | Least principal value | Middle | Greatest |
| --- | --- | --- | --- | --- | --- | --- |
| Main | 16.7 | 11.5 | 14.0 | 8.7 | 12.3 | 19.4 |
| Repeated with other settings | 15.3 | 12.1 | 14.1 | 9.2 | 12.0 | 20.0 |

As a test, six supercells were drawn from the harmonic phonons' own distribution of displacements, with zero-point motion. This is the rms force that the harmonic constants miss in them, as a share of the whole, at the first of 100, 300 and 600 K where it passes 40%. The test's supercell is smaller than the phonons', and has harmonic constants of its own. A large share need not shift an element's mean frequency much.

| T (K) | All atoms of S304 | Ga | Ce | Tm |
| --- | --- | --- | --- | --- |
| 600 | 38% | 37% | 49% | 34% |

No bar covers anharmonicity beyond the quasi-harmonic level or the functional's error. For these phonons DFT's structure of S304 was relaxed afresh in the learned potential, which changed it by 0.6% in volume and up to 0.34 Å in an atom's place. The phonons are those of the result, which can differ from the search's structure too. The potential has no spins, so magnetic order, its heat capacity and its coupling to the lattice are left out. For Ce in S304 49% of the rms force isn't harmonic at 600 K, so that element's motion is rough from there. Values above room temperature assume that the phase survives. The electrons' heat capacity is left out.

## Local structure and the atoms' vibrations of polymorph S304

The phonons here are calculated in the learned interatomic potential that was used for the structure search.

Total scattering and X-ray absorption fine structure see distances between atoms, blurred by vibration. Neighbours tend to move together, so the blur is less than their separate motions would give. For two atoms joined by the unit vector d, the mean square relative displacement is σ² = d·U₁·d + d·U₂·d − 2⟨(d·u₁)(d·u₂)⟩, where U is an atom's own mean square displacement and the last term is summed over all the phonons with their phases.

### Polymorph S304

The phonons are the learned potential's, from a supercell of 1584 atoms and a mesh of 8×6×6 wave vectors. Distances are those of its static structure, with no thermal expansion.

#### Near contacts

Each row is a set of contacts that symmetry makes equal, in the first shell of its two elements. Two elements are listed if their shortest distance is within 1.25 times the larger of their nearest-neighbour distances. A shell ends at the widest gap in their distances that begins within 1.35 times the shortest. σ² is in Å². The last column is the share of the two atoms' separate motion at 300 K that their moving together removes.

| Pair | Length (Å) | In the primitive cell | σ² at 20 K | σ² at 100 K | σ² at 200 K | σ² at 300 K | σ² at 450 K | σ² at 600 K | Correlation |
| --- | --- | --- | --- | --- | --- | --- | --- | --- | --- |
| Ce–Ga | 3.035 | 1 | 0.0025 | 0.0035 | 0.0058 | 0.0083 | 0.0122 | 0.0162 | 63% |
| Ce–Ga | 3.081 | 1 | 0.0026 | 0.0038 | 0.0064 | 0.0093 | 0.0137 | 0.0182 | 61% |
| Ce–Ga | 3.097 | 1 | 0.0026 | 0.0037 | 0.0063 | 0.0091 | 0.0134 | 0.0177 | 55% |
| Ce–Ga | 3.102 | 1 | 0.0027 | 0.0039 | 0.0067 | 0.0096 | 0.0142 | 0.0188 | 57% |
| Ce–Ga | 3.112 | 1 | 0.0030 | 0.0047 | 0.0082 | 0.0120 | 0.0177 | 0.0235 | 71% |
| Ce–Ga | 3.114 | 1 | 0.0028 | 0.0041 | 0.0071 | 0.0103 | 0.0152 | 0.0201 | 50% |
| Ce–Ga | 3.114 | 1 | 0.0027 | 0.0040 | 0.0067 | 0.0097 | 0.0144 | 0.0190 | 56% |
| Ce–Ga | 3.115 | 1 | 0.0029 | 0.0045 | 0.0078 | 0.0113 | 0.0167 | 0.0221 | 61% |
| Ce–Ga | 3.121 | 1 | 0.0030 | 0.0046 | 0.0080 | 0.0116 | 0.0171 | 0.0227 | 55% |
| Ce–Ga | 3.121 | 1 | 0.0030 | 0.0049 | 0.0085 | 0.0124 | 0.0184 | 0.0244 | 60% |
| Ce–Ga | 3.127 | 1 | 0.0029 | 0.0044 | 0.0077 | 0.0112 | 0.0165 | 0.0219 | 51% |
| Ce–Ga | 3.153 | 1 | 0.0030 | 0.0047 | 0.0082 | 0.0119 | 0.0176 | 0.0234 | 44% |
| Ce–Ga | 3.156 | 1 | 0.0030 | 0.0046 | 0.0080 | 0.0117 | 0.0173 | 0.0229 | 54% |
| Ce–Ga | 3.163 | 1 | 0.0028 | 0.0042 | 0.0072 | 0.0105 | 0.0155 | 0.0206 | 52% |
| Ce–Ga | 3.171 | 1 | 0.0029 | 0.0047 | 0.0082 | 0.0120 | 0.0177 | 0.0235 | 51% |
| Ce–Ga | 3.171 | 1 | 0.0031 | 0.0051 | 0.0090 | 0.0132 | 0.0195 | 0.0259 | 49% |
| Ce–Ga | 3.171 | 1 | 0.0031 | 0.0048 | 0.0085 | 0.0124 | 0.0183 | 0.0243 | 48% |
| Ce–Ga | 3.172 | 1 | 0.0029 | 0.0044 | 0.0076 | 0.0110 | 0.0163 | 0.0216 | 48% |
| Ce–Ga | 3.173 | 1 | 0.0030 | 0.0046 | 0.0079 | 0.0115 | 0.0170 | 0.0226 | 52% |
| Ce–Ga | 3.175 | 1 | 0.0030 | 0.0047 | 0.0083 | 0.0120 | 0.0178 | 0.0236 | 45% |
| Ce–Ga | 3.175 | 1 | 0.0029 | 0.0046 | 0.0080 | 0.0116 | 0.0172 | 0.0228 | 52% |
| Ce–Ga | 3.190 | 1 | 0.0031 | 0.0050 | 0.0088 | 0.0129 | 0.0191 | 0.0253 | 48% |
| Ce–Ga | 3.195 | 1 | 0.0029 | 0.0047 | 0.0081 | 0.0118 | 0.0175 | 0.0232 | 50% |
| Ce–Ga | 3.197 | 1 | 0.0030 | 0.0048 | 0.0084 | 0.0123 | 0.0182 | 0.0241 | 53% |
| Ce–Ga | 3.203 | 1 | 0.0031 | 0.0049 | 0.0087 | 0.0127 | 0.0188 | 0.0249 | 46% |
| Ce–Ga | 3.211 | 1 | 0.0031 | 0.0049 | 0.0086 | 0.0126 | 0.0186 | 0.0247 | 47% |
| Ce–Ga | 3.274 | 1 | 0.0032 | 0.0053 | 0.0094 | 0.0137 | 0.0203 | 0.0270 | 33% |
| Ce–Ga | 3.371 | 1 | 0.0048 | 0.0118 | 0.0223 | 0.0332 | 0.0495 | 0.0659 | 32% |
| Ce–Ga | 3.415 | 1 | 0.0038 | 0.0074 | 0.0135 | 0.0199 | 0.0296 | 0.0393 | 25% |
| Ce–Ga | 3.416 | 1 | 0.0043 | 0.0097 | 0.0183 | 0.0270 | 0.0403 | 0.0537 | 23% |
| Ce–Ga | 3.418 | 1 | 0.0039 | 0.0075 | 0.0137 | 0.0202 | 0.0301 | 0.0400 | 22% |
| Ce–Ga | 3.431 | 1 | 0.0036 | 0.0065 | 0.0118 | 0.0173 | 0.0257 | 0.0342 | 21% |
| Ce–Ga | 3.465 | 1 | 0.0041 | 0.0082 | 0.0151 | 0.0223 | 0.0333 | 0.0442 | 18% |
| Ce–Ga | 3.476 | 1 | 0.0038 | 0.0076 | 0.0139 | 0.0205 | 0.0305 | 0.0405 | 15% |
| Ce–Ga | 3.498 | 1 | 0.0038 | 0.0076 | 0.0140 | 0.0206 | 0.0307 | 0.0408 | 17% |
| Ce–Ga | 3.540 | 1 | 0.0040 | 0.0083 | 0.0153 | 0.0226 | 0.0337 | 0.0448 | 11% |
| Ce–Ga | 3.584 | 1 | 0.0040 | 0.0078 | 0.0144 | 0.0213 | 0.0317 | 0.0421 | 9% |
| Ce–Ga | 3.691 | 1 | 0.0042 | 0.0089 | 0.0165 | 0.0244 | 0.0364 | 0.0484 | −1% |
| Ce–Ga | 3.788 | 1 | 0.0042 | 0.0093 | 0.0175 | 0.0258 | 0.0385 | 0.0513 | 1% |
| Tm–Ga | 2.885 | 1 | 0.0023 | 0.0032 | 0.0052 | 0.0075 | 0.0110 | 0.0145 | 72% |
| Tm–Ga | 2.888 | 1 | 0.0023 | 0.0031 | 0.0051 | 0.0074 | 0.0108 | 0.0143 | 66% |
| Tm–Ga | 2.894 | 1 | 0.0023 | 0.0031 | 0.0051 | 0.0073 | 0.0108 | 0.0143 | 61% |
| Tm–Ga | 2.907 | 1 | 0.0023 | 0.0032 | 0.0052 | 0.0075 | 0.0110 | 0.0146 | 61% |
| Tm–Ga | 2.907 | 1 | 0.0023 | 0.0030 | 0.0050 | 0.0071 | 0.0105 | 0.0139 | 66% |
| Tm–Ga | 2.913 | 1 | 0.0025 | 0.0036 | 0.0061 | 0.0089 | 0.0131 | 0.0173 | 79% |
| Tm–Ga | 2.926 | 1 | 0.0024 | 0.0032 | 0.0054 | 0.0077 | 0.0113 | 0.0150 | 62% |
| Tm–Ga | 2.931 | 1 | 0.0024 | 0.0033 | 0.0055 | 0.0079 | 0.0117 | 0.0154 | 59% |
| Tm–Ga | 2.932 | 1 | 0.0025 | 0.0035 | 0.0059 | 0.0085 | 0.0126 | 0.0167 | 66% |
| Tm–Ga | 2.934 | 1 | 0.0024 | 0.0033 | 0.0056 | 0.0080 | 0.0118 | 0.0157 | 60% |
| Tm–Ga | 2.936 | 1 | 0.0024 | 0.0033 | 0.0055 | 0.0079 | 0.0117 | 0.0154 | 59% |
| Tm–Ga | 2.941 | 1 | 0.0026 | 0.0040 | 0.0069 | 0.0101 | 0.0149 | 0.0197 | 67% |
| Tm–Ga | 2.943 | 1 | 0.0024 | 0.0034 | 0.0058 | 0.0083 | 0.0122 | 0.0162 | 61% |
| Tm–Ga | 2.949 | 1 | 0.0025 | 0.0035 | 0.0059 | 0.0085 | 0.0125 | 0.0166 | 61% |
| Tm–Ga | 2.958 | 1 | 0.0026 | 0.0037 | 0.0063 | 0.0091 | 0.0135 | 0.0179 | 60% |
| Tm–Ga | 2.960 | 1 | 0.0025 | 0.0035 | 0.0060 | 0.0086 | 0.0127 | 0.0168 | 63% |
| Tm–Ga | 2.966 | 1 | 0.0026 | 0.0039 | 0.0067 | 0.0096 | 0.0142 | 0.0189 | 56% |
| Tm–Ga | 2.967 | 1 | 0.0026 | 0.0039 | 0.0066 | 0.0096 | 0.0141 | 0.0187 | 58% |
| Tm–Ga | 2.971 | 1 | 0.0026 | 0.0037 | 0.0063 | 0.0091 | 0.0135 | 0.0179 | 56% |
| Tm–Ga | 2.972 | 1 | 0.0027 | 0.0043 | 0.0074 | 0.0108 | 0.0159 | 0.0211 | 78% |
| Tm–Ga | 2.975 | 1 | 0.0026 | 0.0039 | 0.0066 | 0.0095 | 0.0141 | 0.0187 | 60% |
| Tm–Ga | 2.979 | 1 | 0.0027 | 0.0041 | 0.0072 | 0.0104 | 0.0154 | 0.0204 | 53% |
| Tm–Ga | 2.983 | 1 | 0.0027 | 0.0042 | 0.0073 | 0.0107 | 0.0158 | 0.0209 | 56% |
| Tm–Ga | 2.985 | 1 | 0.0027 | 0.0042 | 0.0073 | 0.0106 | 0.0157 | 0.0208 | 58% |
| Tm–Ga | 2.987 | 1 | 0.0026 | 0.0038 | 0.0065 | 0.0095 | 0.0140 | 0.0185 | 52% |
| Tm–Ga | 2.987 | 1 | 0.0026 | 0.0039 | 0.0066 | 0.0096 | 0.0141 | 0.0187 | 53% |
| Tm–Ga | 2.987 | 1 | 0.0026 | 0.0041 | 0.0070 | 0.0102 | 0.0151 | 0.0200 | 58% |
| Tm–Ga | 2.988 | 1 | 0.0026 | 0.0039 | 0.0066 | 0.0096 | 0.0142 | 0.0188 | 55% |
| Tm–Ga | 2.992 | 1 | 0.0026 | 0.0039 | 0.0066 | 0.0096 | 0.0142 | 0.0189 | 52% |
| Tm–Ga | 2.993 | 1 | 0.0026 | 0.0039 | 0.0066 | 0.0096 | 0.0142 | 0.0188 | 57% |
| Tm–Ga | 2.994 | 1 | 0.0026 | 0.0040 | 0.0068 | 0.0099 | 0.0147 | 0.0195 | 56% |
| Tm–Ga | 2.994 | 1 | 0.0027 | 0.0042 | 0.0072 | 0.0105 | 0.0155 | 0.0206 | 54% |
| Tm–Ga | 2.999 | 1 | 0.0026 | 0.0040 | 0.0068 | 0.0098 | 0.0145 | 0.0193 | 48% |
| Tm–Ga | 3.000 | 1 | 0.0026 | 0.0039 | 0.0068 | 0.0098 | 0.0145 | 0.0192 | 55% |
| Tm–Ga | 3.000 | 1 | 0.0026 | 0.0039 | 0.0066 | 0.0096 | 0.0141 | 0.0187 | 51% |
| Tm–Ga | 3.001 | 1 | 0.0029 | 0.0045 | 0.0079 | 0.0115 | 0.0170 | 0.0225 | 59% |
| Tm–Ga | 3.003 | 1 | 0.0027 | 0.0042 | 0.0072 | 0.0105 | 0.0155 | 0.0206 | 56% |
| Tm–Ga | 3.003 | 1 | 0.0027 | 0.0042 | 0.0072 | 0.0105 | 0.0155 | 0.0205 | 53% |
| Tm–Ga | 3.004 | 1 | 0.0026 | 0.0040 | 0.0068 | 0.0099 | 0.0146 | 0.0193 | 54% |
| Tm–Ga | 3.004 | 1 | 0.0027 | 0.0040 | 0.0069 | 0.0100 | 0.0148 | 0.0197 | 58% |
| Tm–Ga | 3.005 | 1 | 0.0027 | 0.0041 | 0.0071 | 0.0103 | 0.0152 | 0.0202 | 55% |
| Tm–Ga | 3.006 | 1 | 0.0028 | 0.0043 | 0.0075 | 0.0109 | 0.0161 | 0.0214 | 54% |
| Tm–Ga | 3.008 | 1 | 0.0026 | 0.0038 | 0.0066 | 0.0095 | 0.0140 | 0.0186 | 51% |
| Tm–Ga | 3.008 | 1 | 0.0026 | 0.0038 | 0.0065 | 0.0095 | 0.0140 | 0.0185 | 51% |
| Tm–Ga | 3.009 | 1 | 0.0028 | 0.0044 | 0.0077 | 0.0113 | 0.0167 | 0.0221 | 52% |
| Tm–Ga | 3.009 | 1 | 0.0028 | 0.0045 | 0.0080 | 0.0116 | 0.0172 | 0.0228 | 51% |
| Tm–Ga | 3.010 | 1 | 0.0026 | 0.0038 | 0.0065 | 0.0094 | 0.0138 | 0.0184 | 51% |
| Tm–Ga | 3.011 | 1 | 0.0029 | 0.0045 | 0.0079 | 0.0116 | 0.0171 | 0.0227 | 57% |
| Tm–Ga | 3.012 | 1 | 0.0027 | 0.0042 | 0.0072 | 0.0105 | 0.0156 | 0.0207 | 55% |
| Tm–Ga | 3.012 | 1 | 0.0027 | 0.0042 | 0.0073 | 0.0106 | 0.0157 | 0.0209 | 55% |
| Tm–Ga | 3.013 | 1 | 0.0027 | 0.0042 | 0.0072 | 0.0105 | 0.0155 | 0.0206 | 57% |
| Tm–Ga | 3.013 | 1 | 0.0028 | 0.0044 | 0.0077 | 0.0112 | 0.0166 | 0.0221 | 49% |
| Tm–Ga | 3.016 | 1 | 0.0027 | 0.0041 | 0.0071 | 0.0103 | 0.0152 | 0.0202 | 51% |
| Tm–Ga | 3.017 | 1 | 0.0028 | 0.0044 | 0.0076 | 0.0111 | 0.0164 | 0.0218 | 60% |
| Tm–Ga | 3.018 | 1 | 0.0029 | 0.0046 | 0.0081 | 0.0117 | 0.0174 | 0.0231 | 60% |
| Tm–Ga | 3.024 | 1 | 0.0026 | 0.0040 | 0.0069 | 0.0101 | 0.0149 | 0.0198 | 48% |
| Tm–Ga | 3.024 | 1 | 0.0027 | 0.0042 | 0.0072 | 0.0104 | 0.0154 | 0.0205 | 50% |
| Tm–Ga | 3.024 | 1 | 0.0027 | 0.0043 | 0.0075 | 0.0109 | 0.0161 | 0.0214 | 46% |
| Tm–Ga | 3.029 | 1 | 0.0026 | 0.0040 | 0.0069 | 0.0101 | 0.0149 | 0.0198 | 45% |
| Tm–Ga | 3.034 | 1 | 0.0027 | 0.0043 | 0.0075 | 0.0110 | 0.0162 | 0.0216 | 47% |
| Tm–Ga | 3.037 | 1 | 0.0029 | 0.0048 | 0.0085 | 0.0123 | 0.0183 | 0.0243 | 56% |
| Tm–Ga | 3.038 | 1 | 0.0028 | 0.0044 | 0.0077 | 0.0112 | 0.0166 | 0.0220 | 49% |
| Tm–Ga | 3.040 | 1 | 0.0029 | 0.0046 | 0.0081 | 0.0117 | 0.0174 | 0.0231 | 48% |
| Tm–Ga | 3.041 | 1 | 0.0028 | 0.0044 | 0.0077 | 0.0112 | 0.0166 | 0.0220 | 48% |
| Tm–Ga | 3.045 | 1 | 0.0029 | 0.0047 | 0.0083 | 0.0121 | 0.0180 | 0.0238 | 50% |
| Tm–Ga | 3.051 | 1 | 0.0030 | 0.0051 | 0.0090 | 0.0132 | 0.0195 | 0.0259 | 45% |
| Tm–Ga | 3.062 | 1 | 0.0031 | 0.0052 | 0.0093 | 0.0136 | 0.0202 | 0.0268 | 45% |
| Tm–Ga | 3.067 | 1 | 0.0029 | 0.0047 | 0.0082 | 0.0119 | 0.0176 | 0.0234 | 49% |
| Tm–Ga | 3.069 | 1 | 0.0030 | 0.0051 | 0.0090 | 0.0131 | 0.0194 | 0.0258 | 42% |
| Tm–Ga | 3.074 | 1 | 0.0030 | 0.0049 | 0.0086 | 0.0125 | 0.0185 | 0.0246 | 47% |
| Tm–Ga | 3.075 | 1 | 0.0030 | 0.0049 | 0.0087 | 0.0128 | 0.0190 | 0.0252 | 51% |
| Tm–Ga | 3.079 | 1 | 0.0029 | 0.0050 | 0.0088 | 0.0128 | 0.0190 | 0.0253 | 46% |
| Tm–Ga | 3.083 | 1 | 0.0032 | 0.0053 | 0.0095 | 0.0139 | 0.0206 | 0.0273 | 46% |
| Tm–Ga | 3.087 | 1 | 0.0030 | 0.0048 | 0.0085 | 0.0125 | 0.0184 | 0.0245 | 49% |
| Tm–Ga | 3.091 | 1 | 0.0030 | 0.0052 | 0.0092 | 0.0135 | 0.0200 | 0.0266 | 38% |
| Tm–Ga | 3.095 | 1 | 0.0032 | 0.0054 | 0.0096 | 0.0140 | 0.0208 | 0.0277 | 42% |
| Tm–Ga | 3.099 | 1 | 0.0032 | 0.0059 | 0.0106 | 0.0156 | 0.0231 | 0.0307 | 32% |
| Tm–Ga | 3.102 | 1 | 0.0029 | 0.0048 | 0.0085 | 0.0124 | 0.0184 | 0.0244 | 40% |
| Tm–Ga | 3.108 | 1 | 0.0031 | 0.0056 | 0.0101 | 0.0149 | 0.0221 | 0.0293 | 37% |
| Tm–Ga | 3.116 | 1 | 0.0031 | 0.0054 | 0.0096 | 0.0140 | 0.0208 | 0.0277 | 37% |
| Tm–Ga | 3.137 | 1 | 0.0036 | 0.0072 | 0.0132 | 0.0194 | 0.0289 | 0.0384 | 46% |
| Tm–Ga | 3.137 | 1 | 0.0033 | 0.0059 | 0.0106 | 0.0155 | 0.0230 | 0.0306 | 32% |
| Tm–Ga | 3.139 | 1 | 0.0033 | 0.0058 | 0.0104 | 0.0152 | 0.0226 | 0.0301 | 34% |
| Tm–Ga | 3.146 | 1 | 0.0031 | 0.0057 | 0.0102 | 0.0150 | 0.0223 | 0.0296 | 34% |
| Tm–Ga | 3.149 | 1 | 0.0032 | 0.0058 | 0.0105 | 0.0153 | 0.0228 | 0.0303 | 30% |
| Tm–Ga | 3.149 | 1 | 0.0033 | 0.0062 | 0.0112 | 0.0165 | 0.0245 | 0.0325 | 24% |
| Tm–Ga | 3.149 | 1 | 0.0032 | 0.0057 | 0.0102 | 0.0150 | 0.0222 | 0.0296 | 35% |
| Tm–Ga | 3.150 | 1 | 0.0032 | 0.0059 | 0.0106 | 0.0156 | 0.0231 | 0.0307 | 31% |
| Tm–Ga | 3.171 | 1 | 0.0033 | 0.0064 | 0.0117 | 0.0173 | 0.0257 | 0.0342 | 30% |
| Tm–Ga | 3.173 | 1 | 0.0035 | 0.0065 | 0.0119 | 0.0175 | 0.0260 | 0.0345 | 31% |
| Tm–Ga | 3.190 | 1 | 0.0034 | 0.0065 | 0.0117 | 0.0173 | 0.0257 | 0.0341 | 33% |
| Tm–Ga | 3.191 | 1 | 0.0035 | 0.0068 | 0.0124 | 0.0183 | 0.0273 | 0.0363 | 25% |
| Tm–Ga | 3.201 | 1 | 0.0033 | 0.0060 | 0.0108 | 0.0158 | 0.0235 | 0.0312 | 30% |
| Tm–Ga | 3.261 | 1 | 0.0041 | 0.0086 | 0.0160 | 0.0237 | 0.0353 | 0.0469 | 18% |
| Tm–Ga | 3.265 | 1 | 0.0039 | 0.0083 | 0.0154 | 0.0228 | 0.0340 | 0.0452 | 16% |
| Tm–Ga | 3.266 | 1 | 0.0036 | 0.0070 | 0.0129 | 0.0191 | 0.0284 | 0.0378 | 20% |
| Tm–Ga | 3.296 | 1 | 0.0044 | 0.0097 | 0.0183 | 0.0270 | 0.0403 | 0.0537 | 20% |
| Tm–Ga | 3.297 | 1 | 0.0037 | 0.0077 | 0.0143 | 0.0211 | 0.0314 | 0.0418 | 11% |
| Tm–Ga | 3.313 | 1 | 0.0040 | 0.0084 | 0.0156 | 0.0231 | 0.0344 | 0.0458 | 20% |
| Tm–Ga | 3.346 | 1 | 0.0046 | 0.0117 | 0.0222 | 0.0330 | 0.0493 | 0.0656 | 9% |
| Tm–Ga | 3.349 | 1 | 0.0041 | 0.0094 | 0.0176 | 0.0260 | 0.0388 | 0.0516 | 7% |
| Tm–Ga | 3.356 | 1 | 0.0039 | 0.0081 | 0.0151 | 0.0223 | 0.0332 | 0.0442 | 8% |
| Tm–Ga | 3.360 | 1 | 0.0039 | 0.0081 | 0.0151 | 0.0223 | 0.0333 | 0.0442 | 5% |
| Tm–Ga | 3.393 | 1 | 0.0039 | 0.0085 | 0.0158 | 0.0234 | 0.0348 | 0.0463 | 7% |
| Tm–Ga | 3.519 | 1 | 0.0045 | 0.0107 | 0.0203 | 0.0301 | 0.0449 | 0.0598 | −3% |
| Tm–Ga | 3.586 | 1 | 0.0038 | 0.0077 | 0.0143 | 0.0211 | 0.0315 | 0.0419 | 7% |
| Tm–Ga | 3.634 | 1 | 0.0038 | 0.0080 | 0.0148 | 0.0219 | 0.0326 | 0.0433 | 4% |
| Tm–Ga | 3.647 | 1 | 0.0038 | 0.0080 | 0.0148 | 0.0219 | 0.0326 | 0.0434 | 3% |
| Tm–Ga | 3.716 | 1 | 0.0040 | 0.0091 | 0.0171 | 0.0253 | 0.0377 | 0.0501 | −2% |
| Tm–Ga | 3.751 | 1 | 0.0046 | 0.0110 | 0.0209 | 0.0310 | 0.0462 | 0.0615 | −9% |
| Tm–Ga | 3.769 | 1 | 0.0040 | 0.0090 | 0.0168 | 0.0249 | 0.0371 | 0.0494 | 3% |
| Tm–Ga | 3.790 | 1 | 0.0063 | 0.0196 | 0.0380 | 0.0566 | 0.0847 | 0.1128 | −24% |
| Ce–Ce | 3.106 | 1 | 0.0062 | 0.0202 | 0.0395 | 0.0591 | 0.0884 | 0.1179 | −13% |
| Ce–Ce | 3.316 | 1 | 0.0035 | 0.0083 | 0.0157 | 0.0234 | 0.0349 | 0.0464 | 22% |
| Ce–Ce | 3.349 | 1 | 0.0038 | 0.0098 | 0.0187 | 0.0278 | 0.0416 | 0.0554 | 9% |
| Ce–Ce | 3.470 | 1 | 0.0032 | 0.0072 | 0.0137 | 0.0203 | 0.0302 | 0.0402 | 16% |
| Ce–Tm | 3.300 | 1 | 0.0023 | 0.0042 | 0.0076 | 0.0111 | 0.0165 | 0.0220 | 47% |
| Ce–Tm | 3.308 | 1 | 0.0024 | 0.0045 | 0.0082 | 0.0121 | 0.0179 | 0.0238 | 50% |
| Ce–Tm | 3.320 | 1 | 0.0025 | 0.0049 | 0.0090 | 0.0132 | 0.0197 | 0.0262 | 48% |
| Ce–Tm | 3.328 | 1 | 0.0024 | 0.0045 | 0.0083 | 0.0122 | 0.0181 | 0.0241 | 48% |
| Ce–Tm | 3.376 | 1 | 0.0028 | 0.0058 | 0.0107 | 0.0159 | 0.0237 | 0.0316 | 58% |
| Ce–Tm | 3.403 | 1 | 0.0023 | 0.0041 | 0.0075 | 0.0111 | 0.0164 | 0.0218 | 45% |
| Ce–Tm | 3.405 | 1 | 0.0024 | 0.0045 | 0.0082 | 0.0121 | 0.0180 | 0.0240 | 47% |
| Ce–Tm | 3.417 | 1 | 0.0024 | 0.0044 | 0.0080 | 0.0119 | 0.0176 | 0.0235 | 43% |
| Ce–Tm | 3.426 | 1 | 0.0024 | 0.0045 | 0.0082 | 0.0120 | 0.0179 | 0.0238 | 48% |
| Ce–Tm | 3.452 | 1 | 0.0025 | 0.0048 | 0.0088 | 0.0129 | 0.0192 | 0.0256 | 42% |
| Ce–Tm | 3.471 | 1 | 0.0023 | 0.0043 | 0.0078 | 0.0115 | 0.0172 | 0.0228 | 42% |
| Ce–Tm | 3.476 | 1 | 0.0025 | 0.0047 | 0.0087 | 0.0128 | 0.0190 | 0.0253 | 44% |
| Ce–Tm | 3.478 | 1 | 0.0028 | 0.0061 | 0.0114 | 0.0169 | 0.0252 | 0.0335 | 45% |
| Ce–Tm | 3.492 | 1 | 0.0025 | 0.0048 | 0.0088 | 0.0129 | 0.0192 | 0.0256 | 45% |
| Ce–Tm | 3.494 | 1 | 0.0023 | 0.0043 | 0.0078 | 0.0115 | 0.0171 | 0.0228 | 41% |
| Ce–Tm | 3.496 | 1 | 0.0025 | 0.0047 | 0.0087 | 0.0128 | 0.0191 | 0.0254 | 48% |
| Ce–Tm | 3.504 | 1 | 0.0025 | 0.0048 | 0.0088 | 0.0131 | 0.0194 | 0.0258 | 43% |
| Ce–Tm | 3.511 | 1 | 0.0027 | 0.0059 | 0.0111 | 0.0165 | 0.0245 | 0.0327 | 40% |
| Ce–Tm | 3.525 | 1 | 0.0026 | 0.0051 | 0.0095 | 0.0141 | 0.0210 | 0.0279 | 42% |
| Ce–Tm | 3.528 | 1 | 0.0023 | 0.0044 | 0.0080 | 0.0117 | 0.0175 | 0.0232 | 37% |
| Ce–Tm | 3.531 | 1 | 0.0029 | 0.0062 | 0.0117 | 0.0173 | 0.0258 | 0.0343 | 49% |
| Ce–Tm | 3.537 | 1 | 0.0026 | 0.0052 | 0.0096 | 0.0142 | 0.0211 | 0.0281 | 40% |
| Ce–Tm | 3.545 | 1 | 0.0025 | 0.0048 | 0.0089 | 0.0132 | 0.0196 | 0.0261 | 41% |
| Ce–Tm | 3.555 | 1 | 0.0028 | 0.0058 | 0.0109 | 0.0161 | 0.0241 | 0.0320 | 50% |
| Ce–Tm | 3.555 | 1 | 0.0025 | 0.0049 | 0.0090 | 0.0133 | 0.0198 | 0.0263 | 42% |
| Ce–Tm | 3.556 | 1 | 0.0026 | 0.0054 | 0.0101 | 0.0149 | 0.0223 | 0.0296 | 33% |
| Ce–Tm | 3.565 | 1 | 0.0027 | 0.0053 | 0.0099 | 0.0146 | 0.0218 | 0.0290 | 42% |
| Ce–Tm | 3.590 | 1 | 0.0027 | 0.0056 | 0.0104 | 0.0154 | 0.0229 | 0.0305 | 55% |
| Ce–Tm | 3.591 | 1 | 0.0025 | 0.0048 | 0.0089 | 0.0131 | 0.0195 | 0.0259 | 40% |
| Ce–Tm | 3.598 | 1 | 0.0025 | 0.0049 | 0.0090 | 0.0134 | 0.0199 | 0.0265 | 36% |
| Ce–Tm | 3.615 | 1 | 0.0025 | 0.0049 | 0.0091 | 0.0134 | 0.0199 | 0.0265 | 33% |
| Ce–Tm | 3.615 | 1 | 0.0028 | 0.0062 | 0.0117 | 0.0173 | 0.0258 | 0.0343 | 38% |
| Ce–Tm | 3.616 | 1 | 0.0026 | 0.0050 | 0.0093 | 0.0138 | 0.0205 | 0.0272 | 34% |
| Ce–Tm | 3.616 | 1 | 0.0026 | 0.0050 | 0.0092 | 0.0136 | 0.0202 | 0.0269 | 35% |
| Ce–Tm | 3.625 | 1 | 0.0027 | 0.0057 | 0.0106 | 0.0156 | 0.0233 | 0.0310 | 38% |
| Ce–Tm | 3.637 | 1 | 0.0029 | 0.0063 | 0.0118 | 0.0174 | 0.0260 | 0.0346 | 35% |
| Ce–Tm | 3.651 | 1 | 0.0027 | 0.0057 | 0.0106 | 0.0157 | 0.0234 | 0.0311 | 29% |
| Ce–Tm | 3.680 | 1 | 0.0025 | 0.0050 | 0.0093 | 0.0138 | 0.0205 | 0.0273 | 31% |
| Ce–Tm | 3.685 | 1 | 0.0027 | 0.0056 | 0.0103 | 0.0153 | 0.0228 | 0.0303 | 33% |
| Ce–Tm | 3.703 | 1 | 0.0027 | 0.0055 | 0.0102 | 0.0151 | 0.0225 | 0.0300 | 31% |
| Ce–Tm | 3.718 | 1 | 0.0027 | 0.0057 | 0.0106 | 0.0156 | 0.0233 | 0.0310 | 34% |
| Ce–Tm | 3.720 | 1 | 0.0027 | 0.0057 | 0.0105 | 0.0156 | 0.0232 | 0.0309 | 31% |
| Ce–Tm | 3.732 | 1 | 0.0027 | 0.0054 | 0.0101 | 0.0150 | 0.0223 | 0.0297 | 28% |
| Ce–Tm | 3.742 | 1 | 0.0027 | 0.0053 | 0.0099 | 0.0146 | 0.0218 | 0.0290 | 30% |
| Ce–Tm | 3.772 | 1 | 0.0030 | 0.0068 | 0.0128 | 0.0190 | 0.0283 | 0.0377 | 27% |
| Ce–Tm | 3.782 | 1 | 0.0028 | 0.0060 | 0.0113 | 0.0167 | 0.0249 | 0.0331 | 27% |
| Ce–Tm | 3.787 | 1 | 0.0029 | 0.0062 | 0.0115 | 0.0171 | 0.0255 | 0.0339 | 30% |
| Ce–Tm | 3.792 | 1 | 0.0028 | 0.0059 | 0.0111 | 0.0165 | 0.0246 | 0.0327 | 28% |
| Ce–Tm | 3.794 | 1 | 0.0028 | 0.0058 | 0.0108 | 0.0159 | 0.0238 | 0.0316 | 23% |
| Ce–Tm | 3.805 | 1 | 0.0032 | 0.0072 | 0.0136 | 0.0202 | 0.0301 | 0.0401 | 23% |
| Ce–Tm | 3.825 | 1 | 0.0036 | 0.0090 | 0.0172 | 0.0256 | 0.0383 | 0.0510 | 19% |
| Ce–Tm | 3.834 | 1 | 0.0032 | 0.0080 | 0.0152 | 0.0226 | 0.0337 | 0.0448 | 25% |
| Ce–Tm | 3.880 | 1 | 0.0027 | 0.0056 | 0.0103 | 0.0153 | 0.0228 | 0.0303 | 19% |
| Ce–Tm | 3.900 | 1 | 0.0032 | 0.0074 | 0.0140 | 0.0208 | 0.0311 | 0.0413 | 19% |
| Ce–Tm | 4.009 | 1 | 0.0033 | 0.0077 | 0.0146 | 0.0217 | 0.0324 | 0.0432 | 9% |
| Ce–Tm | 4.061 | 1 | 0.0037 | 0.0094 | 0.0179 | 0.0267 | 0.0399 | 0.0531 | 14% |
| Ce–Tm | 4.183 | 1 | 0.0034 | 0.0082 | 0.0156 | 0.0232 | 0.0347 | 0.0462 | 7% |
| Ce–Tm | 4.227 | 1 | 0.0034 | 0.0081 | 0.0154 | 0.0228 | 0.0341 | 0.0454 | 11% |
| Ce–Tm | 4.260 | 1 | 0.0046 | 0.0138 | 0.0268 | 0.0400 | 0.0599 | 0.0798 | −12% |
| Ce–Tm | 4.294 | 1 | 0.0032 | 0.0077 | 0.0146 | 0.0217 | 0.0324 | 0.0431 | 14% |
| Ce–Tm | 4.365 | 1 | 0.0032 | 0.0076 | 0.0145 | 0.0216 | 0.0322 | 0.0429 | 9% |
| Ce–Tm | 4.369 | 1 | 0.0033 | 0.0081 | 0.0154 | 0.0229 | 0.0342 | 0.0455 | 4% |
| Tm–Tm | 3.232 | 1 | 0.0020 | 0.0033 | 0.0059 | 0.0087 | 0.0129 | 0.0171 | 62% |
| Tm–Tm | 3.250 | 1 | 0.0020 | 0.0035 | 0.0064 | 0.0094 | 0.0140 | 0.0186 | 57% |
| Tm–Tm | 3.268 | 1 | 0.0020 | 0.0034 | 0.0061 | 0.0089 | 0.0132 | 0.0176 | 57% |
| Tm–Tm | 3.276 | 1 | 0.0020 | 0.0035 | 0.0064 | 0.0093 | 0.0139 | 0.0184 | 52% |
| Tm–Tm | 3.314 | 1 | 0.0022 | 0.0040 | 0.0072 | 0.0106 | 0.0158 | 0.0210 | 60% |
| Tm–Tm | 3.316 | 1 | 0.0022 | 0.0042 | 0.0077 | 0.0114 | 0.0170 | 0.0226 | 54% |
| Tm–Tm | 3.319 | 1 | 0.0020 | 0.0035 | 0.0063 | 0.0093 | 0.0138 | 0.0183 | 54% |
| Tm–Tm | 3.321 | 1 | 0.0021 | 0.0037 | 0.0068 | 0.0100 | 0.0149 | 0.0198 | 51% |
| Tm–Tm | 3.323 | 1 | 0.0020 | 0.0034 | 0.0062 | 0.0091 | 0.0135 | 0.0180 | 53% |
| Tm–Tm | 3.330 | 1 | 0.0021 | 0.0037 | 0.0067 | 0.0098 | 0.0146 | 0.0194 | 54% |
| Tm–Tm | 3.337 | 1 | 0.0020 | 0.0035 | 0.0063 | 0.0093 | 0.0138 | 0.0183 | 54% |
| Tm–Tm | 3.341 | 1 | 0.0021 | 0.0039 | 0.0072 | 0.0105 | 0.0157 | 0.0208 | 48% |
| Tm–Tm | 3.342 | 1 | 0.0020 | 0.0035 | 0.0063 | 0.0093 | 0.0138 | 0.0183 | 50% |
| Tm–Tm | 3.366 | 1 | 0.0021 | 0.0038 | 0.0069 | 0.0102 | 0.0151 | 0.0201 | 50% |
| Tm–Tm | 3.371 | 1 | 0.0022 | 0.0040 | 0.0073 | 0.0108 | 0.0160 | 0.0213 | 48% |
| Tm–Tm | 3.372 | 1 | 0.0022 | 0.0041 | 0.0076 | 0.0112 | 0.0166 | 0.0221 | 47% |
| Tm–Tm | 3.373 | 1 | 0.0022 | 0.0042 | 0.0076 | 0.0112 | 0.0167 | 0.0222 | 49% |
| Tm–Tm | 3.376 | 1 | 0.0022 | 0.0040 | 0.0073 | 0.0108 | 0.0160 | 0.0213 | 53% |
| Tm–Tm | 3.377 | 1 | 0.0023 | 0.0044 | 0.0082 | 0.0121 | 0.0179 | 0.0239 | 54% |
| Tm–Tm | 3.384 | 1 | 0.0023 | 0.0042 | 0.0078 | 0.0115 | 0.0171 | 0.0227 | 50% |
| Tm–Tm | 3.389 | 1 | 0.0023 | 0.0047 | 0.0088 | 0.0130 | 0.0193 | 0.0257 | 61% |
| Tm–Tm | 3.393 | 1 | 0.0023 | 0.0044 | 0.0081 | 0.0120 | 0.0179 | 0.0238 | 47% |
| Tm–Tm | 3.393 | 1 | 0.0022 | 0.0040 | 0.0074 | 0.0109 | 0.0162 | 0.0216 | 57% |
| Tm–Tm | 3.395 | 1 | 0.0021 | 0.0038 | 0.0070 | 0.0102 | 0.0152 | 0.0202 | 46% |
| Tm–Tm | 3.402 | 1 | 0.0021 | 0.0039 | 0.0072 | 0.0106 | 0.0157 | 0.0209 | 47% |
| Tm–Tm | 3.402 | 1 | 0.0021 | 0.0038 | 0.0069 | 0.0102 | 0.0151 | 0.0201 | 46% |
| Tm–Tm | 3.403 | 1 | 0.0022 | 0.0040 | 0.0073 | 0.0107 | 0.0160 | 0.0213 | 47% |
| Tm–Tm | 3.412 | 1 | 0.0022 | 0.0043 | 0.0078 | 0.0116 | 0.0172 | 0.0229 | 47% |
| Tm–Tm | 3.415 | 1 | 0.0024 | 0.0046 | 0.0086 | 0.0127 | 0.0189 | 0.0251 | 51% |
| Tm–Tm | 3.416 | 1 | 0.0022 | 0.0041 | 0.0076 | 0.0112 | 0.0166 | 0.0221 | 49% |
| Tm–Tm | 3.417 | 1 | 0.0025 | 0.0053 | 0.0099 | 0.0146 | 0.0218 | 0.0290 | 53% |
| Tm–Tm | 3.421 | 1 | 0.0021 | 0.0039 | 0.0071 | 0.0104 | 0.0155 | 0.0206 | 48% |
| Tm–Tm | 3.422 | 1 | 0.0023 | 0.0044 | 0.0081 | 0.0119 | 0.0177 | 0.0236 | 63% |
| Tm–Tm | 3.424 | 1 | 0.0022 | 0.0043 | 0.0079 | 0.0116 | 0.0173 | 0.0231 | 52% |
| Tm–Tm | 3.429 | 1 | 0.0023 | 0.0045 | 0.0084 | 0.0124 | 0.0184 | 0.0245 | 43% |
| Tm–Tm | 3.462 | 1 | 0.0024 | 0.0050 | 0.0093 | 0.0137 | 0.0204 | 0.0271 | 41% |
| Tm–Tm | 3.463 | 1 | 0.0023 | 0.0043 | 0.0079 | 0.0117 | 0.0174 | 0.0231 | 47% |
| Tm–Tm | 3.477 | 1 | 0.0023 | 0.0045 | 0.0084 | 0.0124 | 0.0185 | 0.0246 | 48% |
| Tm–Tm | 3.479 | 1 | 0.0025 | 0.0054 | 0.0101 | 0.0149 | 0.0222 | 0.0295 | 52% |
| Tm–Tm | 3.482 | 1 | 0.0023 | 0.0047 | 0.0087 | 0.0129 | 0.0192 | 0.0255 | 56% |
| Tm–Tm | 3.484 | 1 | 0.0024 | 0.0048 | 0.0089 | 0.0131 | 0.0195 | 0.0259 | 45% |
| Tm–Tm | 3.486 | 1 | 0.0023 | 0.0045 | 0.0083 | 0.0123 | 0.0183 | 0.0244 | 39% |
| Tm–Tm | 3.491 | 1 | 0.0024 | 0.0046 | 0.0086 | 0.0127 | 0.0189 | 0.0251 | 44% |
| Tm–Tm | 3.497 | 1 | 0.0023 | 0.0044 | 0.0080 | 0.0119 | 0.0177 | 0.0235 | 38% |
| Tm–Tm | 3.509 | 1 | 0.0025 | 0.0053 | 0.0099 | 0.0146 | 0.0218 | 0.0289 | 43% |
| Tm–Tm | 3.514 | 1 | 0.0024 | 0.0048 | 0.0089 | 0.0131 | 0.0195 | 0.0260 | 35% |
| Tm–Tm | 3.525 | 1 | 0.0025 | 0.0049 | 0.0091 | 0.0135 | 0.0201 | 0.0268 | 41% |
| Tm–Tm | 3.541 | 1 | 0.0029 | 0.0066 | 0.0124 | 0.0184 | 0.0275 | 0.0366 | 50% |
| Tm–Tm | 3.543 | 1 | 0.0025 | 0.0051 | 0.0096 | 0.0142 | 0.0212 | 0.0281 | 41% |
| Tm–Tm | 3.546 | 1 | 0.0025 | 0.0053 | 0.0098 | 0.0146 | 0.0217 | 0.0289 | 39% |
| Tm–Tm | 3.549 | 1 | 0.0024 | 0.0047 | 0.0087 | 0.0128 | 0.0191 | 0.0255 | 39% |
| Tm–Tm | 3.568 | 1 | 0.0025 | 0.0051 | 0.0095 | 0.0140 | 0.0209 | 0.0278 | 36% |
| Tm–Tm | 3.568 | 1 | 0.0025 | 0.0050 | 0.0092 | 0.0136 | 0.0203 | 0.0270 | 39% |
| Tm–Tm | 3.586 | 1 | 0.0025 | 0.0053 | 0.0100 | 0.0148 | 0.0220 | 0.0293 | 34% |
| Tm–Tm | 3.587 | 1 | 0.0026 | 0.0057 | 0.0108 | 0.0160 | 0.0239 | 0.0317 | 29% |
| Tm–Tm | 3.602 | 1 | 0.0025 | 0.0052 | 0.0098 | 0.0145 | 0.0216 | 0.0288 | 36% |
| Tm–Tm | 3.613 | 1 | 0.0026 | 0.0056 | 0.0105 | 0.0156 | 0.0232 | 0.0309 | 31% |
| Tm–Tm | 3.616 | 1 | 0.0026 | 0.0056 | 0.0106 | 0.0156 | 0.0233 | 0.0310 | 39% |
| Tm–Tm | 3.619 | 1 | 0.0027 | 0.0060 | 0.0114 | 0.0169 | 0.0251 | 0.0335 | 36% |
| Tm–Tm | 3.624 | 1 | 0.0027 | 0.0056 | 0.0105 | 0.0155 | 0.0232 | 0.0308 | 41% |
| Tm–Tm | 3.643 | 1 | 0.0029 | 0.0069 | 0.0130 | 0.0193 | 0.0288 | 0.0384 | 33% |
| Tm–Tm | 3.644 | 1 | 0.0025 | 0.0051 | 0.0096 | 0.0141 | 0.0211 | 0.0280 | 37% |
| Tm–Tm | 3.652 | 1 | 0.0026 | 0.0056 | 0.0105 | 0.0155 | 0.0231 | 0.0307 | 34% |
| Tm–Tm | 3.658 | 1 | 0.0029 | 0.0069 | 0.0132 | 0.0195 | 0.0292 | 0.0389 | 30% |
| Tm–Tm | 3.664 | 1 | 0.0025 | 0.0053 | 0.0100 | 0.0148 | 0.0221 | 0.0294 | 33% |
| Tm–Tm | 3.664 | 1 | 0.0027 | 0.0057 | 0.0108 | 0.0159 | 0.0238 | 0.0316 | 27% |
| Tm–Tm | 3.680 | 1 | 0.0031 | 0.0079 | 0.0150 | 0.0223 | 0.0334 | 0.0444 | 32% |
| Tm–Tm | 3.690 | 1 | 0.0027 | 0.0059 | 0.0112 | 0.0165 | 0.0247 | 0.0329 | 21% |
| Tm–Tm | 3.745 | 1 | 0.0030 | 0.0068 | 0.0130 | 0.0193 | 0.0288 | 0.0383 | 26% |
| Tm–Tm | 3.797 | 1 | 0.0030 | 0.0072 | 0.0136 | 0.0202 | 0.0302 | 0.0402 | 16% |

Where a shell is narrow, a measurement sees its thermal σ² and the static variance of its lengths added together. By kind, and split at any gap of over 0.2 Å, these are:

| Pair | Contacts in the primitive cell | Mean length (Å) | Static variance (Å²) | Thermal σ² at 20 K (Å²) | At 300 K | Range of lengths (Å) | Range of σ² at 300 K |
| --- | --- | --- | --- | --- | --- | --- | --- |
| Ce–Ga | 39 | 3.261 | 0.0330 | 0.0033 | 0.0150 | 3.035 to 3.788 | 0.0083 to 0.0332 |
| Tm–Ga | 112 | 3.101 | 0.0383 | 0.0030 | 0.0139 | 2.885 to 3.790 | 0.0071 to 0.0566 |
| Ce–Ce from 3.11 Å | 1 | 3.106 | 0.0000 | 0.0062 | 0.0591 | 3.106 to 3.106 | 0.0591 to 0.0591 |
| Ce–Ce from 3.32 Å | 3 | 3.378 | 0.0044 | 0.0035 | 0.0238 | 3.316 to 3.470 | 0.0203 to 0.0278 |
| Ce–Tm | 62 | 3.671 | 0.0668 | 0.0028 | 0.0162 | 3.300 to 4.369 | 0.0111 to 0.0400 |
| Tm–Tm | 70 | 3.471 | 0.0165 | 0.0024 | 0.0130 | 3.232 to 3.797 | 0.0087 to 0.0223 |

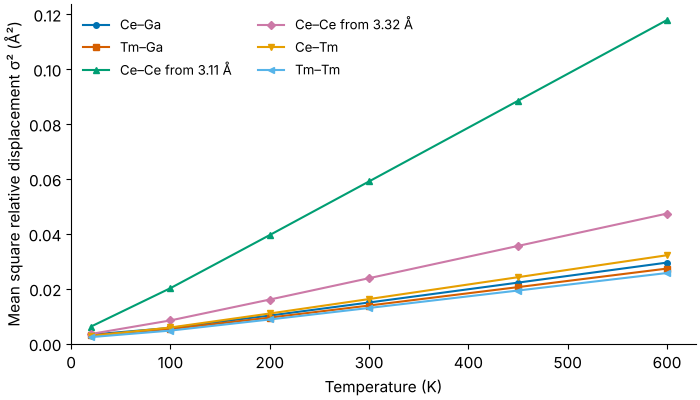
The mean σ² of each kind of near contact in S304. A stiff bond has a small value that rises slowly.

#### Pair distribution

Every pair within 13.5 Å adds a Gaussian of variance σ² at its distance. With ρᵢⱼ(r) the pairs of two elements per Å and per atom, each counted from both of its atoms, ρ the atoms per Å³ and w an element's weight, G(r) = Σ wᵢ·wⱼ·ρᵢⱼ(r)/(⟨w⟩²·r) − 4πr·ρ. Here ρ = 1/25.172. For X-rays w is taken as the atomic number, and for neutrons it is the natural element's scattering length in pymatgen's table. At 300 K, in 1/Å²:

| r (Å) | X-rays | neutrons |
| --- | --- | --- |
| 1.20 | −0.60 | −0.60 |
| 1.30 | −0.65 | −0.65 |
| 1.40 | −0.70 | −0.70 |
| 1.50 | −0.75 | −0.75 |
| 1.60 | −0.80 | −0.80 |
| 1.70 | −0.85 | −0.85 |
| 1.80 | −0.90 | −0.90 |
| 1.90 | −0.95 | −0.95 |
| 2.00 | −1.00 | −1.00 |
| 2.10 | −1.05 | −1.05 |
| 2.20 | −1.10 | −1.10 |
| 2.30 | −1.15 | −1.15 |
| 2.40 | −1.20 | −1.20 |
| 2.50 | −1.25 | −1.25 |
| 2.60 | −1.29 | −1.29 |
| 2.70 | −1.27 | −1.24 |
| 2.80 | −0.75 | −0.41 |
| 2.90 | 0.73 | 1.91 |
| 3.00 | 1.90 | 3.65 |
| 3.10 | 1.71 | 3.05 |
| 3.20 | 1.59 | 1.96 |
| 3.30 | 2.53 | 1.85 |
| 3.40 | 3.44 | 2.06 |
| 3.50 | 3.24 | 1.74 |
| 3.60 | 2.25 | 0.99 |
| 3.70 | 0.98 | 0.14 |
| 3.80 | −0.13 | −0.56 |
| 3.90 | −0.86 | −0.96 |
| 4.00 | −1.20 | −1.10 |
| 4.10 | −1.31 | −1.14 |
| 4.20 | −1.33 | −1.16 |
| 4.30 | −1.35 | −1.21 |
| 4.40 | −1.35 | −1.25 |
| 4.50 | −1.23 | −1.16 |
| 4.60 | −0.98 | −0.86 |
| 4.70 | −0.77 | −0.54 |
| 4.80 | −0.76 | −0.47 |
| 4.90 | −0.88 | −0.62 |
| 5.00 | −0.93 | −0.72 |
| 5.10 | −0.73 | −0.57 |
| 5.20 | −0.32 | −0.23 |
| 5.30 | 0.03 | 0.07 |
| 5.40 | 0.10 | 0.20 |
| 5.50 | 0.13 | 0.34 |
| 5.60 | 0.50 | 0.73 |
| 5.70 | 1.16 | 1.24 |
| 5.80 | 1.76 | 1.60 |
| 5.90 | 1.99 | 1.63 |
| 6.00 | 1.75 | 1.35 |
| 6.10 | 1.25 | 1.02 |
| 6.20 | 0.76 | 0.84 |
| 6.30 | 0.36 | 0.69 |
| 6.40 | −0.01 | 0.39 |
| 6.50 | −0.27 | 0.00 |
| 6.60 | −0.37 | −0.34 |
| 6.70 | −0.43 | −0.65 |
| 6.80 | −0.54 | −0.92 |
| 6.90 | −0.63 | −1.07 |
| 7.00 | −0.70 | −1.10 |
| 7.10 | −0.81 | −1.11 |
| 7.20 | −0.92 | −1.10 |
| 7.30 | −0.91 | −0.98 |
| 7.40 | −0.74 | −0.74 |
| 7.50 | −0.42 | −0.43 |
| 7.60 | 0.04 | −0.05 |
| 7.70 | 0.41 | 0.33 |
| 7.80 | 0.43 | 0.54 |
| 7.90 | 0.11 | 0.53 |
| 8.00 | −0.34 | 0.32 |

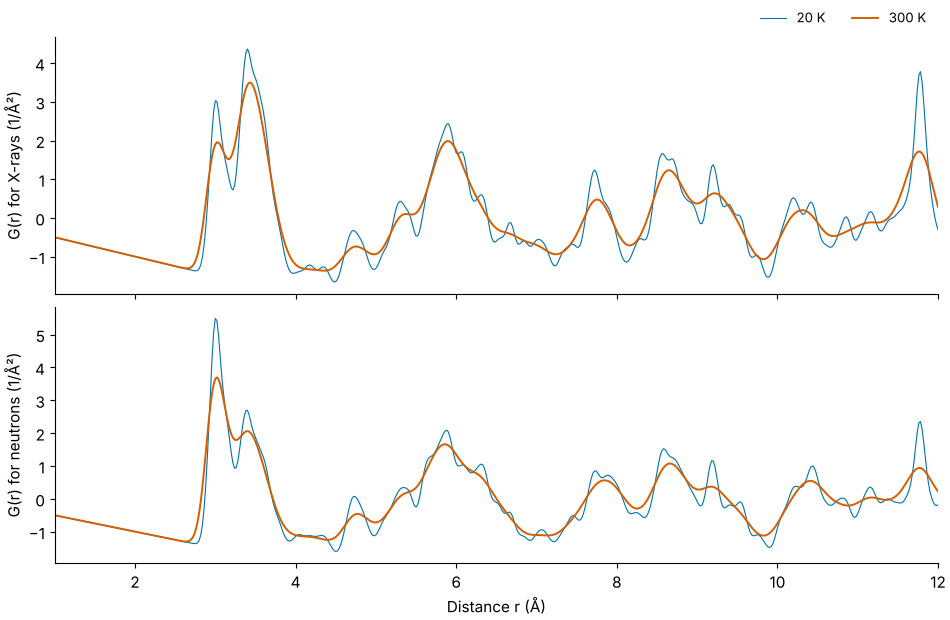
The reduced pair distribution function of S304 at 20 and 300 K, weighted for X-rays and for neutrons. The peaks' widths come from harmonic vibration alone, with no instrument's blur.

#### Kinetic energies and isotopes

An atom's kinetic energy K is half of its share of every mode's energy, and its mean force constant is its mass times its mean square angular frequency. K exceeds the classical 3kT/2 by an amount that, when hot, goes as the force constant over the mass, so among one element's sites the stiffest draws the heavy isotopes most. Modes too soft to count elsewhere are given their classical energy here. For a nominal isotope one unit heavier than the element's mean mass m, whether or not it has one, ln β = (K/kT − 3/2)/(m + 1), to first order in the mass. For the first site below at 300 K that is (40.103/25.852 − 1.5)/(69.72 + 1) = 0.72×10⁻³. Between two phases at equilibrium the difference of their 1000 ln β is the vibrational part of the fractionation, per thousand. In the heaviest elements the nucleus's size matters more.

| Element | Atoms | Nearest neighbour (Å) | K at 20 K (meV) | K at 300 K | K at 600 K | Force constant (N/m) | 1000 ln β at 300 K | At 600 K |
| --- | --- | --- | --- | --- | --- | --- | --- | --- |
| Ga | 1 | 2.926 | 12.135 | 40.103 | 78.222 | 74 | 0.72 | 0.18 |
| Ga | 1 | 2.932 | 12.484 | 40.197 | 78.270 | 79 | 0.78 | 0.20 |
| Ga | 1 | 2.885 | 12.744 | 40.259 | 78.302 | 83 | 0.81 | 0.20 |
| Ga | 1 | 2.958 | 11.783 | 40.043 | 78.192 | 70 | 0.69 | 0.17 |
| Ga | 1 | 2.987 | 12.099 | 40.110 | 78.226 | 74 | 0.73 | 0.18 |
| Ga | 1 | 2.913 | 12.438 | 40.185 | 78.264 | 78 | 0.77 | 0.19 |
| Ga | 1 | 2.941 | 12.031 | 40.093 | 78.218 | 73 | 0.72 | 0.18 |
| Ga | 1 | 2.975 | 12.168 | 40.116 | 78.229 | 75 | 0.73 | 0.18 |
| Ga | 1 | 2.971 | 11.935 | 40.065 | 78.203 | 72 | 0.70 | 0.18 |
| Ga | 1 | 2.888 | 12.643 | 40.241 | 78.292 | 82 | 0.80 | 0.20 |
| Ga | 1 | 2.936 | 12.383 | 40.185 | 78.264 | 78 | 0.77 | 0.19 |
| Ga | 1 | 2.931 | 12.422 | 40.169 | 78.256 | 78 | 0.76 | 0.19 |
| Ga | 1 | 2.972 | 12.230 | 40.136 | 78.239 | 76 | 0.74 | 0.19 |
| Ga | 1 | 2.907 | 11.903 | 40.091 | 78.217 | 73 | 0.72 | 0.18 |
| Ga | 1 | 2.967 | 11.862 | 40.068 | 78.205 | 72 | 0.71 | 0.18 |
| Ga | 1 | 2.907 | 12.396 | 40.168 | 78.255 | 77 | 0.76 | 0.19 |
| Ce | 1 | 3.097 | 8.551 | 39.460 | 77.898 | 76 | 0.19 | 0.05 |
| Ce | 1 | 3.035 | 8.190 | 39.441 | 77.889 | 74 | 0.18 | 0.05 |
| Ce | 1 | 3.127 | 8.242 | 39.405 | 77.870 | 70 | 0.17 | 0.04 |
| Ce | 1 | 3.114 | 8.209 | 39.398 | 77.867 | 69 | 0.17 | 0.04 |
| Ce | 1 | 3.106 | 7.989 | 39.367 | 77.852 | 66 | 0.16 | 0.04 |
| Ce | 1 | 3.156 | 7.880 | 39.348 | 77.842 | 64 | 0.16 | 0.04 |
| Ce | 1 | 3.153 | 8.317 | 39.426 | 77.881 | 72 | 0.18 | 0.04 |
| Ce | 1 | 3.081 | 6.912 | 39.255 | 77.795 | 53 | 0.13 | 0.03 |
| Tm | 1 | 3.009 | 7.938 | 39.365 | 77.851 | 79 | 0.13 | 0.03 |
| Tm | 1 | 2.966 | 8.070 | 39.393 | 77.865 | 83 | 0.14 | 0.04 |
| Tm | 1 | 2.999 | 8.120 | 39.401 | 77.868 | 84 | 0.14 | 0.04 |
| Tm | 1 | 2.885 | 8.149 | 39.430 | 77.884 | 88 | 0.15 | 0.04 |
| Tm | 1 | 2.943 | 8.206 | 39.428 | 77.882 | 87 | 0.15 | 0.04 |
| Tm | 1 | 2.958 | 8.201 | 39.420 | 77.878 | 86 | 0.15 | 0.04 |
| Tm | 1 | 2.983 | 8.127 | 39.400 | 77.868 | 84 | 0.14 | 0.04 |
| Tm | 1 | 3.009 | 7.793 | 39.344 | 77.840 | 76 | 0.13 | 0.03 |
| Tm | 1 | 2.941 | 7.782 | 39.366 | 77.851 | 79 | 0.13 | 0.03 |
| Tm | 1 | 2.975 | 8.193 | 39.420 | 77.878 | 86 | 0.15 | 0.04 |
| Tm | 1 | 2.894 | 8.032 | 39.418 | 77.877 | 86 | 0.15 | 0.04 |
| Tm | 1 | 2.992 | 7.497 | 39.317 | 77.826 | 72 | 0.12 | 0.03 |
| Tm | 1 | 3.074 | 7.363 | 39.275 | 77.805 | 67 | 0.11 | 0.03 |
| Tm | 1 | 2.985 | 7.598 | 39.320 | 77.828 | 73 | 0.12 | 0.03 |
| Tm | 1 | 2.888 | 7.976 | 39.398 | 77.868 | 84 | 0.14 | 0.04 |
| Tm | 1 | 2.931 | 8.123 | 39.419 | 77.878 | 86 | 0.15 | 0.04 |
| Tm | 1 | 3.012 | 7.718 | 39.332 | 77.834 | 75 | 0.13 | 0.03 |
| Tm | 1 | 3.003 | 7.613 | 39.316 | 77.826 | 72 | 0.12 | 0.03 |
| Tm | 1 | 2.994 | 7.196 | 39.253 | 77.794 | 64 | 0.11 | 0.03 |
| Tm | 1 | 2.979 | 8.105 | 39.393 | 77.865 | 83 | 0.14 | 0.04 |
| Tm | 1 | 3.004 | 7.875 | 39.374 | 77.855 | 80 | 0.14 | 0.03 |
| Tm | 1 | 2.936 | 8.101 | 39.409 | 77.873 | 85 | 0.14 | 0.04 |
| Tm | 1 | 2.907 | 7.568 | 39.339 | 77.838 | 76 | 0.13 | 0.03 |
| Tm | 1 | 2.907 | 8.352 | 39.469 | 77.903 | 93 | 0.16 | 0.04 |

### Limits

As a test, six supercells were drawn from the harmonic phonons' own distribution of displacements, with zero-point motion. This is the rms force that the harmonic constants miss in them, as a share of the whole, at the first of 100, 300 and 600 K where it passes 40%. The test's supercell is smaller than the phonons', and has harmonic constants of its own. A large share need not shift an element's mean frequency much.

| T (K) | All atoms of S304 | Ga | Ce | Tm |
| --- | --- | --- | --- | --- |
| 600 | 38% | 37% | 49% | 34% |

The motion is harmonic, so the peaks are symmetric. These values have no error bar of their own. For these phonons DFT's structure of S304 was relaxed afresh in the learned potential, which changed it by 0.6% in volume and up to 0.34 Å in an atom's place. The phonons are those of the result, which can differ from the search's structure too. The potential has no spins, so magnetic order, its heat capacity and its coupling to the lattice are left out. For Ce in S304 49% of the rms force isn't harmonic at 600 K, so that element's motion is rough from there. The Tm–Ga shell has no clear end, as the next distance after 3.790 Å is 3.978 Å. The list of Ce–Ce contacts stops at a gap after 3.470 Å. The next, at 3.744 Å, is still a close one, so the count doesn't give the coordination number.
